# Simulated properties of HgXe2F6, polymorph S2

The nominal charges in HgXe2F6 are Hg +2, Xe +2 and F -1. A structure search gave the polymorphs and their orderings their names. “The learned potential” is the interatomic potential of that search. Our DFT code, like VASP, is a plane-wave DFT code. These logs supplement a report on the compound, whose other calculations supply the inputs that aren't derived here.

S2, an ordered state, as relaxed in r²SCAN+rVV10 with no U, in fractional coordinates:
P1; a 3.972, b 4.191, c 58.794, α 89.8, β 89.1, γ 90.0
Hg 0.023 0.835 0.875
Hg 0.518 0.335 0.920
Hg 0.268 0.336 0.737
Hg 0.907 0.836 0.783
Hg 0.533 0.336 0.829
Hg 0.779 0.837 0.691
Xe 0.125 0.339 0.396
Xe 0.606 0.839 0.456
Xe 0.764 0.834 0.975
Xe 0.686 0.837 0.215
Xe 0.166 0.338 0.275
Xe 0.646 0.839 0.336
Xe 0.248 0.335 0.035
Xe 0.728 0.835 0.095
Xe 0.207 0.336 0.155
Xe 0.090 0.339 0.516
Xe 0.572 0.838 0.576
Xe 0.051 0.338 0.636
F 0.138 0.338 0.361
F 0.637 0.840 0.370
F 0.612 0.838 0.421
F 0.112 0.341 0.430
F 0.100 0.338 0.482
F 0.599 0.840 0.490
F 0.696 0.835 0.181
F 0.190 0.338 0.190
F 0.180 0.336 0.241
F 0.675 0.839 0.250
F 0.653 0.837 0.301
F 0.150 0.340 0.310
F 0.261 0.333 0.001
F 0.763 0.835 0.009
F 0.737 0.833 0.061
F 0.234 0.336 0.069
F 0.223 0.334 0.121
F 0.718 0.837 0.129
F 0.611 0.835 0.851
F 0.111 0.336 0.852
F 0.932 0.335 0.898
F 0.441 0.835 0.897
F 0.754 0.833 0.940
F 0.199 0.334 0.947
F 0.693 0.337 0.714
F 0.184 0.837 0.713
F 0.337 0.836 0.760
F 0.843 0.336 0.760
F 0.967 0.335 0.806
F 0.472 0.836 0.805
F 0.581 0.837 0.542
F 0.079 0.340 0.550
F 0.068 0.337 0.602
F 0.562 0.839 0.610
F 0.475 0.838 0.664
F 0.025 0.338 0.671
Hg has 2 or 6 F at 2.03–2.53 Å (uncounted ones from 2.52); Xe has 2 F at 2.01–2.04 Å.
By those neighbours, the Hg polyhedra share corners and edges with one another and form sheets; no two Xe share an anion. All the bonds between cations and anions together form isolated groups and sheets.

A calculation below may use another cell or other axes, or relax the structure again.

## Charges and bonding of HgXe2F6 in polymorph S2

It is one ordered structure, in space group P1.

Bader's analysis divides space at the surfaces across which the electron density has no gradient, so that each nucleus has a basin. The basins were found in the density of all electrons, rebuilt from the projector-augmented waves, with the weights of Yu and Trinkle in critic2. The smooth valence density was then added up in them, since a grid can't resolve the cusps at the nuclei.

The cell has 54 atoms, and these vectors in Å, which fix the axes x, y and z and all fractional coordinates: a₁ = (3.9721, -0.0001, 0.0141); a₂ = (-0.0005, 4.1910, 0.0057); a₃ = (-1.0895, 0.0737, 58.7835). The density is that of r²SCAN+rVV10 in VASP at 600 eV, on a 4×4×1 mesh of k-points, and is tabulated on a grid of 60×60×864 points.

```
       N       E                     dE             d eps       ncg     rms          rms(c)
DAV:   1    -0.725891215069E+03   -0.72589E+03   -0.95677E+00  7404   0.142E+01    0.373E+00
DAV:   2    -0.725701867820E+03    0.18935E+00   -0.10536E+00  8400   0.654E+00    0.197E+00
DAV:   3    -0.725695341838E+03    0.65260E-02   -0.21724E-01  8368   0.192E+00    0.123E+00
DAV:   4    -0.725695234159E+03    0.10768E-03   -0.49535E-02  8456   0.138E+00    0.566E-01
DAV:   5    -0.725694363545E+03    0.87061E-03   -0.32932E-03  8216   0.313E-01    0.234E-01
DAV:   6    -0.725694028951E+03    0.33459E-03   -0.28415E-03  8352   0.273E-01    0.831E-02
DAV:   7    -0.725694081091E+03   -0.52140E-04   -0.23751E-04  7648   0.627E-02    0.392E-02
DAV:   8    -0.725694093423E+03   -0.12332E-04   -0.23176E-05  3816   0.277E-02
   1 F= -.72569409E+03 E0= -.72569409E+03  d E =-.845918E-17
```

This is critic2's table, with the atoms in order of atomic number. Volumes are in bohr³, each of 0.14818 Å³. The last column has the valence electrons in each basin, and the columns cp, ncp and mult, which label the sites, aren't used. Nor are Pop and Lap, the sums of the whole density and its Laplacian, which the cusps spoil.

```
* Integrated atomic properties
# Integrable properties 1 to 4
# Id   cp   ncp   Name  Z   mult     Volume            Pop             Lap          electrons
  1    1    1      F    9   --   9.98086066E+01  9.61456448E+00 -1.27498354E+00  7.61823261E+00
  2    2    2      F    9   --   9.98091645E+01  9.55093662E+00 -9.75347335E-01  7.61822277E+00
  3    3    3      F    9   --   9.98294617E+01  9.62699754E+00 -1.06053182E+00  7.61826705E+00
  4    4    4      F    9   --   9.98279552E+01  9.53592678E+00 -5.75880344E-01  7.61824482E+00
  5    5    5      F    9   --   9.98628490E+01  9.71351402E+00 -9.97755805E-01  7.61788515E+00
  6    6    6      F    9   --   9.98660163E+01  9.56091771E+00 -3.39052292E-01  7.61811778E+00
  7    7    7      F    9   --   9.98286459E+01  9.59612764E+00 -1.17574786E+00  7.61828897E+00
  8    8    8      F    9   --   9.98471253E+01  9.58188600E+00 -1.26218903E+00  7.61812717E+00
  9    9    9      F    9   --   9.98196707E+01  9.60831027E+00 -1.53823723E+00  7.61823471E+00
  10   10   10     F    9   --   9.97934470E+01  9.55412436E+00 -2.03876703E+00  7.61811225E+00
  11   11   11     F    9   --   9.98091254E+01  9.62377598E+00 -1.50181834E+00  7.61836954E+00
  12   12   12     F    9   --   9.98123633E+01  9.58283446E+00 -1.86234329E+00  7.61808825E+00
  13   13   13     F    9   --   1.00393518E+02  9.60210422E+00 -1.16256384E-01  7.61490509E+00
  14   14   14     F    9   --   9.98784483E+01  9.66589505E+00 -2.23973751E+00  7.61115527E+00
  15   15   15     F    9   --   9.99400448E+01  9.61407431E+00 -3.75746149E-01  7.61887708E+00
  16   16   16     F    9   --   9.98364989E+01  9.83464706E+00 -1.15667982E+00  7.61864174E+00
  17   17   17     F    9   --   9.98748909E+01  9.58079885E+00 -3.78348320E-01  7.61829051E+00
  18   18   18     F    9   --   9.98302272E+01  9.73191889E+00 -1.36787166E+00  7.61783464E+00
  19   19   19     F    9   --   8.96245322E+01  9.63772156E+00  9.29558844E-02  7.67613579E+00
  20   20   20     F    9   --   8.97966792E+01  9.68002839E+00  2.01069804E-01  7.67606824E+00
  21   21   21     F    9   --   8.91898655E+01  9.72721873E+00  1.38775663E-02  7.66850239E+00
  22   22   22     F    9   --   8.95111797E+01  9.68800841E+00  5.40975703E-02  7.67657636E+00
  23   23   23     F    9   --   9.15620851E+01  9.64618180E+00 -1.88967743E+00  7.61267964E+00
  24   24   24     F    9   --   1.03547964E+02  9.67280238E+00 -3.76944718E-01  7.66001630E+00
  25   25   25     F    9   --   8.96139804E+01  9.68271848E+00 -1.18999926E-01  7.67493628E+00
  26   26   26     F    9   --   8.97275452E+01  9.65779658E+00 -2.55031382E-01  7.66991743E+00
  27   27   27     F    9   --   9.06187220E+01  9.66171685E+00  1.60356094E-01  7.67510131E+00
  28   28   28     F    9   --   9.01274156E+01  9.61113669E+00  4.26257414E-01  7.67246489E+00
  29   29   29     F    9   --   9.00882934E+01  9.69735106E+00 -1.18820246E+00  7.67379693E+00
  30   30   30     F    9   --   9.01313908E+01  9.70176983E+00 -9.53313491E-02  7.67410578E+00
  31   31   31     F    9   --   9.98331867E+01  9.71730878E+00 -6.05275282E-01  7.61891699E+00
  32   32   32     F    9   --   9.99435521E+01  9.54960954E+00 -2.20914357E-01  7.61873564E+00
  33   33   33     F    9   --   9.99337840E+01  9.66550875E+00 -1.66044302E+00  7.61090785E+00
  34   34   34     F    9   --   1.00438487E+02  9.56640858E+00 -5.69376072E-03  7.61471722E+00
  35   35   35     F    9   --   1.03637773E+02  9.59283978E+00  2.60647667E-02  7.66008588E+00
  36   36   36     F    9   --   9.17808073E+01  9.55361020E+00 -1.47611052E+00  7.61286436E+00
  37   37   37     Xe   54  --   1.97265194E+02  5.07099070E+01  1.97880721E+00  6.76345519E+00
  38   38   38     Xe   54  --   1.97336239E+02  5.06591802E+01  1.44190364E+00  6.76368788E+00
  39   39   39     Xe   54  --   1.98365112E+02  5.53434051E+01  4.45392194E+00  6.75887883E+00
  40   40   40     Xe   54  --   1.97285641E+02  5.39929808E+01  3.31824499E+00  6.76352748E+00
  41   41   41     Xe   54  --   1.97263854E+02  5.36381659E+01  3.45981517E+00  6.76369661E+00
  42   42   42     Xe   54  --   1.97259036E+02  5.13652594E+01  2.58286957E+00  6.76344937E+00
  43   43   43     Xe   54  --   1.97825374E+02  5.29542545E+01  1.16130627E+00  6.76606353E+00
  44   44   44     Xe   54  --   1.97287017E+02  5.16746394E+01  1.59724818E+00  6.76344794E+00
  45   45   45     Xe   54  --   1.97339695E+02  5.13715430E+01  1.97147133E+00  6.76367329E+00
  46   46   46     Xe   54  --   1.97308398E+02  5.05330921E+01  1.16501659E+00  6.76356911E+00
  47   47   47     Xe   54  --   1.97908602E+02  5.05509521E+01  5.81630100E-01  6.76602730E+00
  48   48   48     Xe   54  --   1.98303137E+02  5.23530243E+01  2.73172289E+00  6.75869959E+00
  49   49   49     Hg   80  --   1.22393116E+02  7.31469373E+01  3.53716422E-02  1.86494820E+01
  50   50   50     Hg   80  --   1.27333380E+02  1.37500499E+02 -1.97502373E-01  1.86863180E+01
  51   51   51     Hg   80  --   1.23120981E+02  7.59399398E+01  3.07723778E-01  1.86531590E+01
  52   52   52     Hg   80  --   1.23291538E+02  7.30240681E+01  3.07025362E-02  1.86517691E+01
  53   53   53     Hg   80  --   1.23044607E+02  1.00916462E+02  4.81100701E-01  1.86506222E+01
  54   54   54     Hg   80  --   1.27556325E+02  8.06423992E+01  5.38847066E-02  1.86860516E+01
------------------------------------------------------------------------------------------------
  Sum                            6.60426255E+03  1.51320580E+03 -2.40904102E-11  4.68000003E+02
```

critic2 took 11.0 s, reading the grids included, with 16 threads (Intel(R) Xeon(R) Processor @ 2.80GHz).

The basins hold 468.000 of the cell's 468 valence electrons, and fill 978.65 of its 978.65 Å³. An atom's charge is the valence count that the calculation gives it, less the electrons N in its basin. Its radius is that of a sphere of the basin's volume.

| Site | Atoms | Fractional position | Valence | N | Charge (e) | Volume (Å³) | Radius (Å) |
| --- | --- | --- | --- | --- | --- | --- | --- |
| Hg1 | 1 | 0.023 0.165 0.126 | 20 | 18.649 | +1.351 | 18.14 | 1.63 |
| Hg2 | 1 | 0.518 0.665 0.080 | 20 | 18.686 | +1.314 | 18.87 | 1.65 |
| Hg3 | 1 | 0.268 0.664 0.263 | 20 | 18.653 | +1.347 | 18.24 | 1.63 |
| Hg4 | 1 | 0.907 0.164 0.217 | 20 | 18.652 | +1.348 | 18.27 | 1.63 |
| Hg5 | 1 | 0.533 0.664 0.171 | 20 | 18.651 | +1.349 | 18.23 | 1.63 |
| Hg6 | 1 | 0.779 0.163 0.309 | 20 | 18.686 | +1.314 | 18.90 | 1.65 |
| Xe1 | 1 | 0.125 0.661 0.604 | 8 | 6.763 | +1.237 | 29.23 | 1.91 |
| Xe2 | 1 | 0.606 0.161 0.544 | 8 | 6.764 | +1.236 | 29.24 | 1.91 |
| Xe3 | 1 | 0.764 0.166 0.025 | 8 | 6.759 | +1.241 | 29.39 | 1.91 |
| Xe4 | 1 | 0.686 0.163 0.785 | 8 | 6.763 | +1.237 | 29.23 | 1.91 |
| Xe5 | 1 | 0.166 0.662 0.725 | 8 | 6.764 | +1.236 | 29.23 | 1.91 |
| Xe6 | 1 | 0.646 0.161 0.664 | 8 | 6.763 | +1.237 | 29.23 | 1.91 |
| Xe7 | 1 | 0.248 0.665 0.965 | 8 | 6.766 | +1.234 | 29.31 | 1.91 |
| Xe8 | 1 | 0.728 0.165 0.905 | 8 | 6.763 | +1.237 | 29.23 | 1.91 |
| Xe9 | 1 | 0.207 0.664 0.845 | 8 | 6.764 | +1.236 | 29.24 | 1.91 |
| Xe10 | 1 | 0.090 0.661 0.484 | 8 | 6.764 | +1.236 | 29.24 | 1.91 |
| Xe11 | 1 | 0.572 0.162 0.424 | 8 | 6.766 | +1.234 | 29.33 | 1.91 |
| Xe12 | 1 | 0.051 0.662 0.364 | 8 | 6.759 | +1.241 | 29.39 | 1.91 |
| F1 | 1 | 0.138 0.662 0.639 | 7 | 7.618 | -0.618 | 14.79 | 1.52 |
| F2 | 1 | 0.637 0.160 0.630 | 7 | 7.618 | -0.618 | 14.79 | 1.52 |
| F3 | 1 | 0.612 0.162 0.579 | 7 | 7.618 | -0.618 | 14.79 | 1.52 |
| F4 | 1 | 0.112 0.659 0.570 | 7 | 7.618 | -0.618 | 14.79 | 1.52 |
| F5 | 1 | 0.100 0.662 0.518 | 7 | 7.618 | -0.618 | 14.80 | 1.52 |
| F6 | 1 | 0.599 0.160 0.510 | 7 | 7.618 | -0.618 | 14.80 | 1.52 |
| F7 | 1 | 0.696 0.165 0.819 | 7 | 7.618 | -0.618 | 14.79 | 1.52 |
| F8 | 1 | 0.190 0.662 0.810 | 7 | 7.618 | -0.618 | 14.80 | 1.52 |
| F9 | 1 | 0.180 0.664 0.759 | 7 | 7.618 | -0.618 | 14.79 | 1.52 |
| F10 | 1 | 0.675 0.161 0.750 | 7 | 7.618 | -0.618 | 14.79 | 1.52 |
| F11 | 1 | 0.653 0.163 0.699 | 7 | 7.618 | -0.618 | 14.79 | 1.52 |
| F12 | 1 | 0.150 0.660 0.690 | 7 | 7.618 | -0.618 | 14.79 | 1.52 |
| F13 | 1 | 0.261 0.667 0.999 | 7 | 7.615 | -0.615 | 14.88 | 1.53 |
| F14 | 1 | 0.763 0.165 0.991 | 7 | 7.611 | -0.611 | 14.80 | 1.52 |
| F15 | 1 | 0.737 0.167 0.939 | 7 | 7.619 | -0.619 | 14.81 | 1.52 |
| F16 | 1 | 0.234 0.664 0.931 | 7 | 7.619 | -0.619 | 14.79 | 1.52 |
| F17 | 1 | 0.223 0.666 0.879 | 7 | 7.618 | -0.618 | 14.80 | 1.52 |
| F18 | 1 | 0.718 0.163 0.871 | 7 | 7.618 | -0.618 | 14.79 | 1.52 |
| F19 | 1 | 0.611 0.165 0.149 | 7 | 7.676 | -0.676 | 13.28 | 1.47 |
| F20 | 1 | 0.111 0.664 0.148 | 7 | 7.676 | -0.676 | 13.31 | 1.47 |
| F21 | 1 | 0.932 0.665 0.102 | 7 | 7.668 | -0.668 | 13.22 | 1.47 |
| F22 | 1 | 0.441 0.165 0.103 | 7 | 7.677 | -0.677 | 13.26 | 1.47 |
| F23 | 1 | 0.754 0.167 0.060 | 7 | 7.613 | -0.613 | 13.57 | 1.48 |
| F24 | 1 | 0.199 0.666 0.053 | 7 | 7.660 | -0.660 | 15.34 | 1.54 |
| F25 | 1 | 0.693 0.663 0.286 | 7 | 7.675 | -0.675 | 13.28 | 1.47 |
| F26 | 1 | 0.184 0.163 0.287 | 7 | 7.670 | -0.670 | 13.30 | 1.47 |
| F27 | 1 | 0.337 0.164 0.240 | 7 | 7.675 | -0.675 | 13.43 | 1.47 |
| F28 | 1 | 0.843 0.664 0.240 | 7 | 7.673 | -0.673 | 13.36 | 1.47 |
| F29 | 1 | 0.967 0.665 0.194 | 7 | 7.674 | -0.674 | 13.35 | 1.47 |
| F30 | 1 | 0.472 0.164 0.195 | 7 | 7.674 | -0.674 | 13.36 | 1.47 |
| F31 | 1 | 0.581 0.163 0.458 | 7 | 7.619 | -0.619 | 14.79 | 1.52 |
| F32 | 1 | 0.079 0.660 0.450 | 7 | 7.619 | -0.619 | 14.81 | 1.52 |
| F33 | 1 | 0.068 0.663 0.398 | 7 | 7.611 | -0.611 | 14.81 | 1.52 |
| F34 | 1 | 0.562 0.161 0.390 | 7 | 7.615 | -0.615 | 14.88 | 1.53 |
| F35 | 1 | 0.475 0.162 0.336 | 7 | 7.660 | -0.660 | 15.36 | 1.54 |
| F36 | 1 | 0.025 0.662 0.329 | 7 | 7.613 | -0.613 | 13.60 | 1.48 |

For an error bar the charges were found again in r²SCAN with lighter settings: 500 eV, a 2×2×1 mesh, a grid of 48×50×720 points and no rVV10.

```
* Integrated atomic properties
# Integrable properties 1 to 4
# Id   cp   ncp   Name  Z   mult     Volume            Pop             Lap          electrons
  1    1    1      F    9   --   1.00157052E+02  9.62363806E+00  4.17536156E+00  7.61957512E+00
  2    2    2      F    9   --   1.00206399E+02  9.55388420E+00  1.28349878E+00  7.61974549E+00
  3    3    3      F    9   --   1.00048457E+02  9.52463857E+00  3.58352977E+00  7.61860444E+00
  4    4    4      F    9   --   1.00042187E+02  9.54845433E+00  9.36619074E+00  7.61846891E+00
  5    5    5      F    9   --   1.00188355E+02  9.69814218E+00  8.23117184E-01  7.61954791E+00
  6    6    6      F    9   --   1.00161195E+02  9.84024756E+00  8.70844700E-01  7.61898728E+00
  7    7    7      F    9   --   1.00023082E+02  9.50163955E+00  3.10417049E+00  7.61845975E+00
  8    8    8      F    9   --   1.00044381E+02  9.61435278E+00  1.57147032E+00  7.61832411E+00
  9    9    9      F    9   --   1.00186702E+02  9.52737062E+00  1.22738648E+00  7.61982168E+00
  10   10   10     F    9   --   1.00133151E+02  9.62034197E+00  1.80224990E+00  7.61947565E+00
  11   11   11     F    9   --   9.99471954E+01  9.65303272E+00 -5.04664730E-01  7.61818543E+00
  12   12   12     F    9   --   9.99773704E+01  9.94652328E+00 -1.10385843E+00  7.61804575E+00
  13   13   13     F    9   --   1.00809828E+02  9.44921563E+00  1.43258432E+00  7.61687632E+00
  14   14   14     F    9   --   1.00209503E+02  9.49108913E+00  1.12783836E+00  7.61276158E+00
  15   15   15     F    9   --   1.00149822E+02  9.52787269E+00  3.00950638E-02  7.61906128E+00
  16   16   16     F    9   --   1.00051436E+02  9.79886179E+00 -2.32021422E-01  7.61887852E+00
  17   17   17     F    9   --   1.00166531E+02  9.60234017E+00  8.00235405E-02  7.61935185E+00
  18   18   18     F    9   --   1.00187021E+02  9.56498780E+00  3.42009976E-01  7.61943105E+00
  19   19   19     F    9   --   8.95883627E+01  9.67389050E+00 -2.59163968E-01  7.67821602E+00
  20   20   20     F    9   --   8.97187712E+01  9.57109477E+00 -1.02325930E-01  7.67766109E+00
  21   21   21     F    9   --   8.90626470E+01  9.58609566E+00  1.67056748E-01  7.66990948E+00
  22   22   22     F    9   --   8.93716404E+01  9.74527068E+00 -2.33471180E-01  7.67769388E+00
  23   23   23     F    9   --   9.21134573E+01  9.63190795E+00  1.15382232E-02  7.61415166E+00
  24   24   24     F    9   --   1.03192915E+02  9.57859795E+00 -7.27867936E-02  7.65818212E+00
  25   25   25     F    9   --   8.94602035E+01  9.70226724E+00 -1.36683466E-02  7.67600216E+00
  26   26   26     F    9   --   8.96280716E+01  9.70085705E+00  9.16674496E-02  7.67151945E+00
  27   27   27     F    9   --   9.05092861E+01  9.89325968E+00 -6.58200073E-02  7.67664128E+00
  28   28   28     F    9   --   9.01104008E+01  9.64325549E+00  4.59207786E-02  7.67464688E+00
  29   29   29     F    9   --   8.99458595E+01  9.54019516E+00 -1.65281696E-01  7.67508998E+00
  30   30   30     F    9   --   9.00520308E+01  9.69233024E+00  1.15878060E-01  7.67603329E+00
  31   31   31     F    9   --   1.00026995E+02  1.00685117E+01 -4.62589498E-01  7.61905802E+00
  32   32   32     F    9   --   1.00108646E+02  9.87243605E+00 -1.28644092E-01  7.61883806E+00
  33   33   33     F    9   --   1.00302647E+02  9.55835658E+00  1.12741393E+00  7.61277019E+00
  34   34   34     F    9   --   1.00921538E+02  9.68453454E+00  1.03816948E+00  7.61687313E+00
  35   35   35     F    9   --   1.03335685E+02  9.79432918E+00  1.61839517E-01  7.65843941E+00
  36   36   36     F    9   --   9.22634827E+01  9.90782813E+00 -1.62587664E-01  7.61402200E+00
  37   37   37     Xe   54  --   1.96723413E+02  1.06660794E+02 -1.25984859E+01  6.76202720E+00
  38   38   38     Xe   54  --   1.96790653E+02  6.71925357E+01 -4.33918132E+00  6.76233898E+00
  39   39   39     Xe   54  --   1.97732998E+02  5.05243109E+01 -7.43827646E-01  6.75693768E+00
  40   40   40     Xe   54  --   1.96699035E+02  6.81470650E+01 -4.59007241E+00  6.76195796E+00
  41   41   41     Xe   54  --   1.96758375E+02  5.30397684E+01 -1.09744892E+00  6.76216028E+00
  42   42   42     Xe   54  --   1.96711175E+02  5.28736147E+01 -9.54274674E-01  6.76205359E+00
  43   43   43     Xe   54  --   1.97295594E+02  5.23711837E+01 -1.17721215E+00  6.76447260E+00
  44   44   44     Xe   54  --   1.96765299E+02  5.09590405E+01 -4.04443559E-01  6.76173378E+00
  45   45   45     Xe   54  --   1.96785825E+02  5.48232212E+01 -1.72451497E+00  6.76226641E+00
  46   46   46     Xe   54  --   1.96778451E+02  5.04487236E+01 -5.65229314E-01  6.76161451E+00
  47   47   47     Xe   54  --   1.97372705E+02  5.05973200E+01 -9.11491552E-01  6.76449450E+00
  48   48   48     Xe   54  --   1.97684593E+02  5.12800442E+01 -9.25980037E-01  6.75680391E+00
  49   49   49     Hg   80  --   1.22537650E+02  7.55360719E+01 -8.12831169E-03  1.86469066E+01
  50   50   50     Hg   80  --   1.27494595E+02  7.25615165E+01  1.51870666E-02  1.86839264E+01
  51   51   51     Hg   80  --   1.23306758E+02  7.36314315E+01  6.42767904E-02  1.86507770E+01
  52   52   52     Hg   80  --   1.23458134E+02  7.17072697E+01  1.06588156E-02  1.86487742E+01
  53   53   53     Hg   80  --   1.23200010E+02  7.27265380E+01 -2.80198019E-02  1.86476512E+01
  54   54   54     Hg   80  --   1.27703201E+02  7.15637866E+01 -9.38243795E-02  1.86836469E+01
  55    --   --    ??   --  --   6.17783639E-02  9.11922665E-05 -9.59332110E-04  9.12088573E-05
------------------------------------------------------------------------------------------------
  Sum                            6.60426255E+03  1.49457598E+03 -2.11622798E-12  4.67999985E+02
```

critic2 took 6.1 s, reading the grids included, with 16 threads (Intel(R) Xeon(R) Processor @ 2.80GHz).

Then they were found with those settings in the hybrid HSE06.

```
       N       E                     dE             d eps       ncg     rms          rms(c)
DAV:   1    -0.162905942219E+03   -0.16291E+03   -0.83861E+00  2416   0.981E+00    0.606E+00
DAV:   2    -0.163020601203E+03   -0.11466E+00   -0.59169E-01  2912   0.296E+00    0.512E+00
DAV:   3    -0.163008681809E+03    0.11919E-01   -0.26048E-02  2680   0.720E-01    0.398E+00
DAV:   4    -0.163001788081E+03    0.68937E-02   -0.80281E-03  2328   0.341E-01    0.299E+00
DAV:   5    -0.162998947219E+03    0.28409E-02   -0.23372E-03  1272   0.198E-01    0.221E+00
DAV:   6    -0.162997514736E+03    0.14325E-02   -0.11247E-03  1120   0.160E-01    0.164E+00
DAV:   7    -0.162996817732E+03    0.69700E-03   -0.88517E-04  1120   0.134E-01    0.121E+00
DAV:   8    -0.162996501830E+03    0.31590E-03   -0.54141E-04  1096   0.117E-01    0.900E-01
DAV:   9    -0.162996367396E+03    0.13443E-03   -0.37729E-04  1096   0.876E-02    0.662E-01
DAV:  10    -0.162996320527E+03    0.46869E-04   -0.22984E-04  1096   0.790E-02    0.491E-01
DAV:  11    -0.162996310134E+03    0.10393E-04   -0.15639E-04  1096   0.582E-02    0.360E-01
DAV:  12    -0.162996317040E+03   -0.69064E-05   -0.97337E-05  1096   0.501E-02    0.267E-01
DAV:  13    -0.162996328374E+03   -0.11334E-04   -0.64076E-05  1096   0.391E-02    0.196E-01
DAV:  14    -0.162996339858E+03   -0.11484E-04   -0.42227E-05  1096   0.312E-02
   1 F= -.16299634E+03 E0= -.16299634E+03  d E =-.222097E-35
```

```
* Integrated atomic properties
# Integrable properties 1 to 4
# Id   cp   ncp   Name  Z   mult     Volume            Pop             Lap          electrons
  1    1    1      F    9   --   1.00836195E+02  9.64375582E+00  5.31397174E+00  7.63931887E+00
  2    2    2      F    9   --   1.00887898E+02  9.57412287E+00  1.17190888E+00  7.63956471E+00
  3    3    3      F    9   --   1.00738236E+02  9.54507512E+00  3.99614741E+00  7.63864128E+00
  4    4    4      F    9   --   1.00729370E+02  9.56886323E+00  1.05323554E+01  7.63847818E+00
  5    5    5      F    9   --   1.00867595E+02  9.71814307E+00  7.63007690E-01  7.63922153E+00
  6    6    6      F    9   --   1.00849209E+02  9.86045088E+00  1.25832986E+00  7.63891829E+00
  7    7    7      F    9   --   1.00711900E+02  9.52209356E+00  3.53217349E+00  7.63849435E+00
  8    8    8      F    9   --   1.00733302E+02  9.63473646E+00  1.74188867E+00  7.63834195E+00
  9    9    9      F    9   --   1.00868695E+02  9.54758970E+00  1.06618998E+00  7.63961697E+00
  10   10   10     F    9   --   1.00811581E+02  9.64045159E+00  2.21358617E+00  7.63920968E+00
  11   11   11     F    9   --   1.00638372E+02  9.67345200E+00 -4.77369695E-01  7.63820725E+00
  12   12   12     F    9   --   1.00666441E+02  9.96680327E+00 -1.07299189E+00  7.63804251E+00
  13   13   13     F    9   --   1.01508913E+02  9.46935124E+00  1.54676370E+00  7.63663555E+00
  14   14   14     F    9   --   1.00871151E+02  9.51040775E+00  1.21984973E+00  7.63164549E+00
  15   15   15     F    9   --   1.00840507E+02  9.54835518E+00  2.33654453E-02  7.63917016E+00
  16   16   16     F    9   --   1.00737658E+02  9.81913673E+00 -1.15169026E-01  7.63889719E+00
  17   17   17     F    9   --   1.00854705E+02  9.62265338E+00  2.20743176E-01  7.63929095E+00
  18   18   18     F    9   --   1.00861769E+02  9.58500036E+00  3.04579008E-01  7.63906582E+00
  19   19   19     F    9   --   9.05520653E+01  9.69867676E+00 -2.27100187E-01  7.70275907E+00
  20   20   20     F    9   --   9.06872954E+01  9.59643643E+00 -9.68216959E-02  7.70271464E+00
  21   21   21     F    9   --   8.99535755E+01  9.60970829E+00  1.70633300E-01  7.69304883E+00
  22   22   22     F    9   --   9.02487742E+01  9.76988582E+00 -2.35597941E-01  7.70191871E+00
  23   23   23     F    9   --   9.29582448E+01  9.65437671E+00  8.23493962E-02  7.63617734E+00
  24   24   24     F    9   --   1.04031429E+02  9.60171542E+00 -6.65817632E-02  7.68065446E+00
  25   25   25     F    9   --   9.03341070E+01  9.72696173E+00 -2.96539668E-03  7.70029144E+00
  26   26   26     F    9   --   9.05323815E+01  9.72433779E+00  7.69239746E-02  7.69460068E+00
  27   27   27     F    9   --   9.15225815E+01  9.91896499E+00 -6.09416402E-02  7.70220764E+00
  28   28   28     F    9   --   9.11133826E+01  9.66864266E+00  9.91851085E-02  7.69975892E+00
  29   29   29     F    9   --   9.09485967E+01  9.56590098E+00 -2.16552793E-01  7.70055616E+00
  30   30   30     F    9   --   9.10478583E+01  9.71805925E+00  8.47240422E-02  7.70159651E+00
  31   31   31     F    9   --   1.00711008E+02  1.00886783E+01 -4.01271250E-01  7.63906817E+00
  32   32   32     F    9   --   1.00803168E+02  9.89280355E+00 -1.21074761E-01  7.63896491E+00
  33   33   33     F    9   --   1.00962646E+02  9.57763134E+00  1.22760635E+00  7.63163384E+00
  34   34   34     F    9   --   1.01618036E+02  9.70454201E+00  1.12162960E+00  7.63659349E+00
  35   35   35     F    9   --   1.04173298E+02  9.81736473E+00  1.62674771E-01  7.68092342E+00
  36   36   36     F    9   --   9.31168048E+01  9.93022792E+00 -9.13820300E-02  7.63610283E+00
  37   37   37     Xe   54  --   1.95361314E+02  1.06619661E+02 -1.48863443E+01  6.72234318E+00
  38   38   38     Xe   54  --   1.95418828E+02  6.71515802E+01 -5.14586943E+00  6.72248056E+00
  39   39   39     Xe   54  --   1.96339585E+02  5.04812451E+01 -9.30658747E-01  6.71454351E+00
  40   40   40     Xe   54  --   1.95332843E+02  6.81066644E+01 -5.42455216E+00  6.72227138E+00
  41   41   41     Xe   54  --   1.95386796E+02  5.29988951E+01 -9.69513686E-01  6.72234731E+00
  42   42   42     Xe   54  --   1.95336363E+02  5.28327128E+01 -8.93637470E-01  6.72221525E+00
  43   43   43     Xe   54  --   1.95929719E+02  5.23305326E+01 -1.40058821E+00  6.72482751E+00
  44   44   44     Xe   54  --   1.95399934E+02  5.09185495E+01 -3.72703610E-01  6.72216814E+00
  45   45   45     Xe   54  --   1.95418604E+02  5.47824411E+01 -2.02744904E+00  6.72241170E+00
  46   46   46     Xe   54  --   1.95413596E+02  5.04082623E+01 -5.14331815E-01  6.72201654E+00
  47   47   47     Xe   54  --   1.96007373E+02  5.05567906E+01 -1.04756760E+00  6.72487427E+00
  48   48   48     Xe   54  --   1.96288773E+02  5.12369764E+01 -1.11642678E+00  6.71443180E+00
  49   49   49     Hg   80  --   1.20625036E+02  7.54855283E+01  1.13557287E-02  1.85968411E+01
  50   50   50     Hg   80  --   1.25694009E+02  7.25180961E+01  8.76073753E-03  1.86407890E+01
  51   51   51     Hg   80  --   1.21348438E+02  7.35806417E+01  6.30358118E-02  1.86004291E+01
  52   52   52     Hg   80  --   1.21452066E+02  7.16550606E+01  4.48423124E-03  1.85972708E+01
  53   53   53     Hg   80  --   1.21228023E+02  7.26752029E+01 -1.71802936E-02  1.85969975E+01
  54   54   54     Hg   80  --   1.25891263E+02  7.15203996E+01 -8.50474977E-02  1.86403137E+01
  55    --   --    ??   --  --   6.12387692E-02  8.06402152E-05 -5.32788694E-04  8.10907156E-05
------------------------------------------------------------------------------------------------
  Sum                            6.60426255E+03  1.49457468E+03  4.60368950E-12  4.67999985E+02
```

The error bar is the root of the sum of the squares of the two changes in each element's mean. It covers the settings and the choice between these two functionals, and not the choice of how to divide space.

| Element | First run (e) | Lighter settings (e) | HSE06 (e) | ± |
| --- | --- | --- | --- | --- |
| Hg | +1.337 | +1.340 | +1.388 | 0.048 |
| Xe | +1.237 | +1.238 | +1.279 | 0.040 |
| F | -0.635 | -0.636 | -0.658 | 0.021 |

Hirshfeld's rule divides space otherwise. It shares the density at each point among the atoms in proportion to their free, neutral densities, and usually gives smaller charges. Here it was applied to the smooth valence density of the first run.

```
* Integrated atomic properties
# Integrable properties 1 to 4
# Id   cp   ncp   Name  Z   mult     Volume            Pop             Lap          electrons
  1    1    1      F    9   --   7.88604073E+01  9.25196763E+00 -1.53470911E+00  7.24907497E+00
  2    2    2      F    9   --   7.88594517E+01  9.18820677E+00 -1.53304558E+00  7.24892245E+00
  3    3    3      F    9   --   7.88616444E+01  9.26445536E+00 -1.53488156E+00  7.24918270E+00
  4    4    4      F    9   --   7.88742955E+01  9.17327347E+00 -1.53222031E+00  7.24903289E+00
  5    5    5      F    9   --   7.89033567E+01  9.35116970E+00 -1.53613231E+00  7.24899586E+00
  6    6    6      F    9   --   7.88930053E+01  9.19823732E+00 -1.53236290E+00  7.24888317E+00
  7    7    7      F    9   --   7.88770654E+01  9.23354800E+00 -1.53269742E+00  7.24914574E+00
  8    8    8      F    9   --   7.88776929E+01  9.21935832E+00 -1.53309042E+00  7.24905277E+00
  9    9    9      F    9   --   7.88645436E+01  9.24575471E+00 -1.53343587E+00  7.24911150E+00
  10   10   10     F    9   --   7.88546132E+01  9.19152097E+00 -1.53308067E+00  7.24894304E+00
  11   11   11     F    9   --   7.88443240E+01  9.26108842E+00 -1.53491027E+00  7.24911087E+00
  12   12   12     F    9   --   7.88533985E+01  9.22032452E+00 -1.53351028E+00  7.24900657E+00
  13   13   13     F    9   --   7.94977743E+01  9.23991316E+00 -1.52997788E+00  7.24613465E+00
  14   14   14     F    9   --   7.90481814E+01  9.30312144E+00 -1.53498669E+00  7.24168032E+00
  15   15   15     F    9   --   7.89471705E+01  9.25142601E+00 -1.53300832E+00  7.24969946E+00
  16   16   16     F    9   --   7.88835008E+01  9.47265098E+00 -1.53749718E+00  7.25013035E+00
  17   17   17     F    9   --   7.88881191E+01  9.21814860E+00 -1.53181584E+00  7.24908924E+00
  18   18   18     F    9   --   7.88876662E+01  9.36948913E+00 -1.53660920E+00  7.24885180E+00
  19   19   19     F    9   --   6.41866359E+01  9.23730258E+00 -1.67194049E+00  7.27500214E+00
  20   20   20     F    9   --   6.42693252E+01  9.27991278E+00 -1.67284798E+00  7.27524469E+00
  21   21   21     F    9   --   6.42065711E+01  9.32375055E+00 -1.68690915E+00  7.26419885E+00
  22   22   22     F    9   --   6.43322120E+01  9.28813102E+00 -1.67173735E+00  7.27596476E+00
  23   23   23     F    9   --   7.01894154E+01  9.23788693E+00 -1.76083637E+00  7.19830431E+00
  24   24   24     F    9   --   7.87876142E+01  9.35273765E+00 -1.28405126E+00  7.33890292E+00
  25   25   25     F    9   --   6.44203042E+01  9.28341752E+00 -1.67025981E+00  7.27489195E+00
  26   26   26     F    9   --   6.44570890E+01  9.25457625E+00 -1.68187346E+00  7.26587107E+00
  27   27   27     F    9   --   6.51638415E+01  9.26485539E+00 -1.65237445E+00  7.27757756E+00
  28   28   28     F    9   --   6.49541551E+01  9.21354090E+00 -1.65543698E+00  7.27417588E+00
  29   29   29     F    9   --   6.47912746E+01  9.29912767E+00 -1.66103928E+00  7.27490469E+00
  30   30   30     F    9   --   6.48216301E+01  9.30433558E+00 -1.65785309E+00  7.27601399E+00
  31   31   31     F    9   --   7.88775727E+01  9.35521904E+00 -1.53559463E+00  7.25031818E+00
  32   32   32     F    9   --   7.89551583E+01  9.18701197E+00 -1.53227162E+00  7.24961131E+00
  33   33   33     F    9   --   7.91145419E+01  9.30306173E+00 -1.53428214E+00  7.24176385E+00
  34   34   34     F    9   --   7.95266083E+01  9.20418018E+00 -1.52976751E+00  7.24590800E+00
  35   35   35     F    9   --   7.88604400E+01  9.27278007E+00 -1.28094229E+00  7.33897621E+00
  36   36   36     F    9   --   7.03177472E+01  9.14569349E+00 -1.75838756E+00  7.19887162E+00
  37   37   37     Xe   54  --   2.39179878E+02  5.14352654E+01  3.06734745E+00  7.50193392E+00
  38   38   38     Xe   54  --   2.39257948E+02  5.13842831E+01  3.06707592E+00  7.50188772E+00
  39   39   39     Xe   54  --   2.38261612E+02  5.60511447E+01  2.99564762E+00  7.47972481E+00
  40   40   40     Xe   54  --   2.39204972E+02  5.47182214E+01  3.06569998E+00  7.50189805E+00
  41   41   41     Xe   54  --   2.39165828E+02  5.43632229E+01  3.06702225E+00  7.50189420E+00
  42   42   42     Xe   54  --   2.39171326E+02  5.20906243E+01  3.06772759E+00  7.50195551E+00
  43   43   43     Xe   54  --   2.39678239E+02  5.36781722E+01  3.06524919E+00  7.50307932E+00
  44   44   44     Xe   54  --   2.39219483E+02  5.23997655E+01  3.06962740E+00  7.50166121E+00
  45   45   45     Xe   54  --   2.39249771E+02  5.20966164E+01  3.06534209E+00  7.50184673E+00
  46   46   46     Xe   54  --   2.39230068E+02  5.12580711E+01  3.06857306E+00  7.50162515E+00
  47   47   47     Xe   54  --   2.39764613E+02  5.12748896E+01  3.06289565E+00  7.50305715E+00
  48   48   48     Xe   54  --   2.38264172E+02  5.30608519E+01  2.99683887E+00  7.47962549E+00
  49   49   49     Hg   80  --   1.73023805E+02  7.39464031E+01  3.34704293E+00  1.94503967E+01
  50   50   50     Hg   80  --   1.79445643E+02  1.38289134E+02  3.27292632E+00  1.94765032E+01
  51   51   51     Hg   80  --   1.73751010E+02  7.67351469E+01  3.32150156E+00  1.94497943E+01
  52   52   52     Hg   80  --   1.73954245E+02  7.38185229E+01  3.31248839E+00  1.94475472E+01
  53   53   53     Hg   80  --   1.73778985E+02  1.01713731E+02  3.32870740E+00  1.94492650E+01
  54   54   54     Hg   80  --   1.79852602E+02  8.14305575E+01  3.26466358E+00  1.94757566E+01
------------------------------------------------------------------------------------------------
  Sum                            6.60426255E+03  1.51320580E+03 -2.45230103E-09  4.68000003E+02
```

critic2 took 15.5 s, reading the grids included, with 16 threads (Intel(R) Xeon(R) Processor @ 2.80GHz).

| Element | Valence | Mean N | Hirshfeld charge (e) | Bader charge (e) |
| --- | --- | --- | --- | --- |
| Hg | 20 | 19.458 | +0.542 | +1.337 |
| Xe | 8 | 7.498 | +0.502 | +1.237 |
| F | 7 | 7.258 | -0.258 | -0.635 |

The nominal charges are oxidation states that were assumed with the composition, and not calculated, so they need not be this structure's. Against them the mean Bader charges are Hg +1.34 for +2 (67%), Xe +1.24 for +2 (62%) and F -0.64 for -1 (64%).

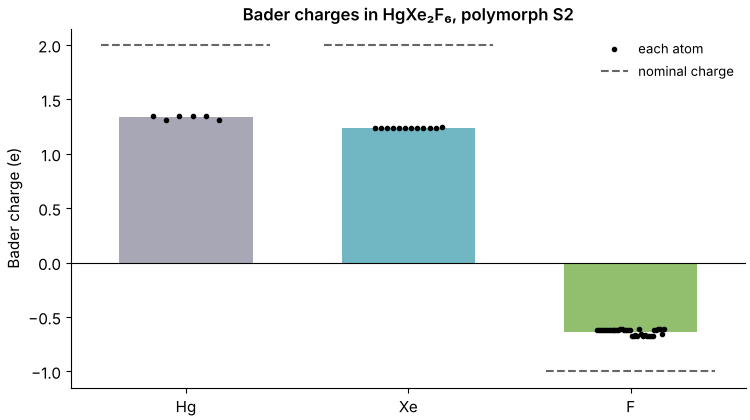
The Bader charge of each atom (dots) and each element's mean (bars), with the assumed nominal charges (dashed).

Neighbours are pairs with no third atom in the sphere that they span, and within 1.2 times either atom's nearest distance, with each distance scaled by the two covalent radii. A contact with under a fifth of the density of the densest one between the same elements is left out, as is one whose line dips twice. Along each pair's straight line the density of all electrons was interpolated, and its least value found. That lies close to the bond critical point of an unbent bond. It is low where closed shells touch, and higher where electrons are shared. Its place divides the distance into two radii.

| Pair | Distance (Å) | In the cell | Least density (e/Å³) | First radius (Å) | Second radius (Å) |
| --- | --- | --- | --- | --- | --- |
| Xe3–F14 | 2.012 | 1 | 0.826 | 1.05 | 0.97 |
| Xe12–F33 | 2.012 | 1 | 0.826 | 1.05 | 0.97 |
| Xe11–F34 | 2.015 | 1 | 0.822 | 1.05 | 0.97 |
| Xe7–F13 | 2.016 | 1 | 0.821 | 1.05 | 0.97 |
| Xe1–F4 | 2.018 | 1 | 0.817 | 1.05 | 0.97 |
| Xe1–F1 | 2.018 | 1 | 0.817 | 1.05 | 0.97 |
| Xe2–F6 | 2.018 | 1 | 0.817 | 1.05 | 0.97 |
| Xe2–F3 | 2.018 | 1 | 0.816 | 1.05 | 0.97 |
| Xe4–F7 | 2.018 | 1 | 0.816 | 1.05 | 0.97 |
| Xe4–F10 | 2.018 | 1 | 0.817 | 1.05 | 0.97 |
| Xe5–F12 | 2.018 | 1 | 0.816 | 1.05 | 0.97 |
| Xe5–F9 | 2.018 | 1 | 0.816 | 1.05 | 0.97 |
| Xe6–F2 | 2.018 | 1 | 0.817 | 1.05 | 0.97 |
| Xe6–F11 | 2.018 | 1 | 0.817 | 1.05 | 0.97 |
| Xe8–F15 | 2.018 | 1 | 0.816 | 1.05 | 0.97 |
| Xe8–F18 | 2.018 | 1 | 0.817 | 1.05 | 0.97 |
| Xe9–F17 | 2.018 | 1 | 0.816 | 1.05 | 0.97 |
| Xe9–F8 | 2.018 | 1 | 0.816 | 1.05 | 0.97 |
| Xe10–F32 | 2.018 | 1 | 0.816 | 1.05 | 0.97 |
| Xe10–F5 | 2.018 | 1 | 0.816 | 1.05 | 0.97 |
| Xe7–F16 | 2.019 | 1 | 0.814 | 1.05 | 0.97 |
| Xe11–F31 | 2.019 | 1 | 0.814 | 1.05 | 0.97 |
| Xe3–F23 | 2.037 | 1 | 0.777 | 1.06 | 0.98 |
| Xe12–F36 | 2.037 | 1 | 0.777 | 1.06 | 0.98 |
| Hg2–F24 | 2.026 | 1 | 0.755 | 1.09 | 0.93 |
| Hg6–F35 | 2.026 | 1 | 0.754 | 1.09 | 0.93 |
| Hg2–F21 | 2.093 | 1 | 0.628 | 1.13 | 0.96 |
| Hg6–F26 | 2.095 | 1 | 0.625 | 1.13 | 0.96 |
| Hg3–F25 | 2.132 | 1 | 0.575 | 1.15 | 0.98 |
| Hg1–F22 | 2.136 | 1 | 0.569 | 1.15 | 0.98 |
| Hg1–F19 | 2.145 | 1 | 0.556 | 1.16 | 0.99 |
| Hg5–F20 | 2.149 | 1 | 0.552 | 1.16 | 0.99 |
| Hg3–F28 | 2.150 | 1 | 0.552 | 1.16 | 0.99 |
| Hg5–F29 | 2.158 | 1 | 0.542 | 1.17 | 0.99 |
| Hg4–F30 | 2.163 | 1 | 0.535 | 1.17 | 0.99 |
| Hg4–F27 | 2.165 | 1 | 0.533 | 1.17 | 1.00 |
| Hg1–F20 | 2.496 | 1 | 0.245 | 1.35 | 1.15 |
| Hg1–F20 | 2.498 | 1 | 0.244 | 1.35 | 1.15 |
| Hg5–F19 | 2.498 | 1 | 0.243 | 1.35 | 1.15 |
| Hg5–F19 | 2.500 | 1 | 0.242 | 1.35 | 1.15 |
| Hg4–F28 | 2.507 | 1 | 0.240 | 1.35 | 1.15 |
| Hg3–F27 | 2.510 | 2 | 0.239 | 1.36 | 1.15 |
| Hg4–F28 | 2.510 | 1 | 0.238 | 1.36 | 1.15 |
| Hg4–F29 | 2.519 | 1 | 0.233 | 1.36 | 1.16 |
| Hg5–F30 | 2.521 | 1 | 0.233 | 1.36 | 1.16 |
| Hg6–F25 | 2.521 | 2 | 0.232 | 1.36 | 1.16 |
| Hg4–F29 | 2.522 | 1 | 0.232 | 1.36 | 1.16 |
| Hg2–F22 | 2.523 | 2 | 0.231 | 1.36 | 1.16 |
| Hg5–F30 | 2.523 | 1 | 0.231 | 1.36 | 1.16 |
| Hg1–F21 | 2.525 | 1 | 0.229 | 1.36 | 1.16 |
| Hg1–F21 | 2.527 | 1 | 0.227 | 1.36 | 1.16 |
| Hg3–F26 | 2.528 | 1 | 0.227 | 1.37 | 1.16 |
| Hg3–F26 | 2.530 | 1 | 0.226 | 1.37 | 1.16 |

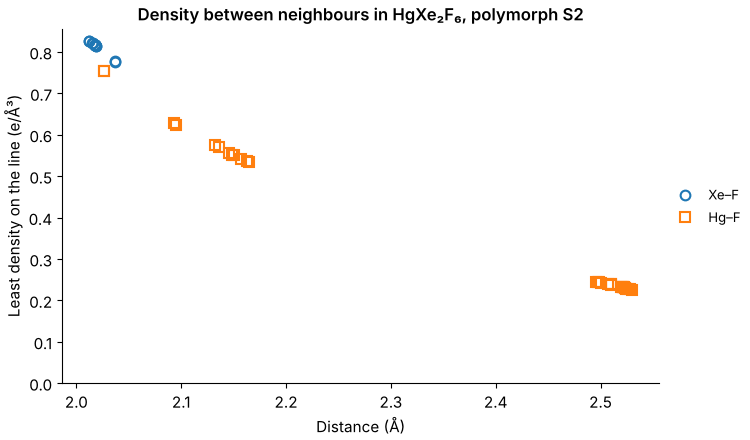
The least electron density on the straight line between each pair of neighbours, against their distance.

This is the density in e/Å³ along the densest contact of each pair of elements, against the share of the way from the first atom to the second.

| Share | Xe–F, 2.01 Å | Hg–F, 2.03 Å |
| --- | --- | --- |
| 0.15 | 43.9 | 75 |
| 0.20 | 26.1 | 24.3 |
| 0.25 | 11.3 | 12.9 |
| 0.30 | 4.62 | 6.93 |
| 0.35 | 2.18 | 3.62 |
| 0.40 | 1.3 | 1.94 |
| 0.45 | 0.956 | 1.15 |
| 0.50 | 0.836 | 0.824 |
| 0.55 | 0.852 | 0.758 |
| 0.60 | 1.01 | 0.897 |
| 0.65 | 1.39 | 1.28 |
| 0.70 | 2.09 | 2 |
| 0.75 | 3.32 | 3.27 |
| 0.80 | 5.36 | 5.39 |
| 0.85 | 8.29 | 8.48 |

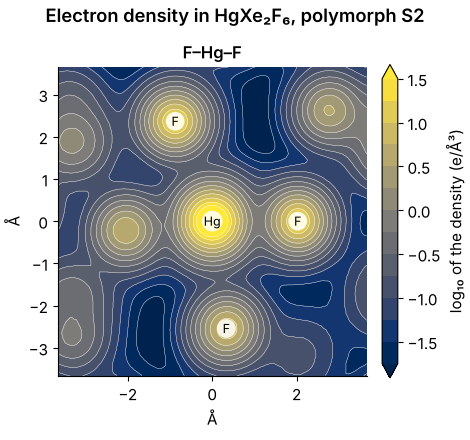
The density of all electrons in a plane through F–Hg–F, with contours a quarter of a decade apart. Atoms within 0.35 Å of a plane are labelled.

The electron localisation function, ELF, is near 1 where electrons pair, 0.5 in a uniform gas, and near 0 between closed shells. It was found from the smooth valence orbitals on a grid of 24×28×360 points, so it is only qualitative near a nucleus, and means nothing inside the cores. These are its values along the same lines.

| Share | Xe–F | Hg–F |
| --- | --- | --- |
| 0.25 | 0.30 | 0.59 |
| 0.30 | 0.41 | 0.55 |
| 0.35 | 0.50 | 0.46 |
| 0.40 | 0.55 | 0.34 |
| 0.45 | 0.54 | 0.23 |
| 0.50 | 0.51 | 0.17 |
| 0.55 | 0.51 | 0.20 |
| 0.60 | 0.58 | 0.39 |
| 0.65 | 0.69 | 0.63 |
| 0.70 | 0.75 | 0.76 |
| 0.75 | 0.75 | 0.77 |

| Pair | Mean ELF where the density is least |
| --- | --- |
| Xe–F | 0.50 |
| Hg–F | 0.10 |

Its maxima above 0.6 that lie over 0.45 Å from every nucleus mark bonding pairs, lone pairs, or the closed outer shell of an anion or a cation. One this close to a heavy atom can lie inside its core. In a void with almost no density the function is unreliable. Those over 0.5 Å beyond the nearest atom's covalent radius aren't listed. This is the highest beside each site.

| Nearest site | ELF | Fractional position | Distance (Å) | Next nearest | Its distance (Å) |
| --- | --- | --- | --- | --- | --- |
| Xe3 | 0.96 | 0.000 0.179 0.025 | 0.94 | F14 | 2.20 |
| Xe9 | 0.96 | 0.208 0.893 0.844 | 0.96 | F8 | 2.23 |
| Xe12 | 0.96 | 0.292 0.679 0.364 | 0.96 | F33 | 2.20 |
| Xe5 | 0.96 | 0.167 0.893 0.725 | 0.97 | F9 | 2.21 |
| Xe2 | 0.96 | 0.625 0.929 0.544 | 0.98 | F3 | 2.23 |
| Xe6 | 0.96 | 0.625 0.393 0.664 | 0.97 | F2 | 2.22 |
| Xe8 | 0.96 | 0.708 0.393 0.906 | 0.96 | F15 | 2.19 |
| Xe10 | 0.96 | 0.083 0.893 0.483 | 0.97 | F32 | 2.20 |
| Xe7 | 0.96 | 0.250 0.893 0.964 | 0.96 | F16 | 2.18 |
| Xe11 | 0.96 | 0.583 0.393 0.425 | 0.97 | F31 | 2.18 |
| Xe4 | 0.96 | 0.667 0.393 0.783 | 0.97 | F10 | 2.18 |
| Xe1 | 0.96 | 0.125 0.429 0.606 | 0.98 | F1 | 2.18 |
| F33 | 0.87 | 0.083 0.536 0.400 | 0.55 | Xe12 | 2.20 |
| F14 | 0.87 | 0.750 0.036 0.989 | 0.56 | Xe3 | 2.21 |
| F36 | 0.87 | 0.167 0.679 0.328 | 0.57 | Xe12 | 2.17 |
| F23 | 0.87 | 0.875 0.107 0.061 | 0.54 | Xe3 | 2.16 |
| F8 | 0.86 | 0.208 0.536 0.808 | 0.55 | Xe9 | 2.21 |
| F3 | 0.86 | 0.583 0.036 0.581 | 0.55 | Xe2 | 2.20 |
| F9 | 0.86 | 0.167 0.536 0.761 | 0.56 | Xe5 | 2.21 |
| F2 | 0.86 | 0.625 0.286 0.628 | 0.55 | Xe6 | 2.22 |
| F6 | 0.86 | 0.500 0.071 0.508 | 0.55 | Xe2 | 2.18 |
| F17 | 0.86 | 0.208 0.536 0.881 | 0.56 | Xe9 | 2.17 |
| F32 | 0.86 | 0.083 0.786 0.447 | 0.55 | Xe10 | 2.23 |
| F12 | 0.86 | 0.250 0.571 0.689 | 0.55 | Xe5 | 2.16 |
| F11 | 0.86 | 0.625 0.036 0.700 | 0.55 | Xe6 | 2.16 |
| F18 | 0.86 | 0.750 0.036 0.869 | 0.55 | Xe8 | 2.15 |
| F15 | 0.86 | 0.750 0.036 0.942 | 0.57 | Xe8 | 2.23 |
| F31 | 0.86 | 0.583 0.036 0.461 | 0.56 | Xe11 | 2.24 |
| F5 | 0.86 | 0.000 0.750 0.519 | 0.54 | Xe10 | 2.15 |
| F16 | 0.86 | 0.333 0.750 0.928 | 0.56 | Xe7 | 2.24 |
| F34 | 0.86 | 0.458 0.071 0.389 | 0.56 | Xe11 | 2.14 |
| F13 | 0.86 | 0.250 0.536 0.000 | 0.55 | Xe7 | 2.13 |
| F1 | 0.86 | 0.125 0.536 0.642 | 0.56 | Xe1 | 2.26 |
| F10 | 0.86 | 0.667 0.286 0.747 | 0.55 | Xe4 | 2.26 |
| F7 | 0.86 | 0.750 0.286 0.819 | 0.55 | Xe4 | 2.12 |
| F4 | 0.86 | 0.083 0.786 0.569 | 0.54 | Xe1 | 2.12 |
| F35 | 0.86 | 0.458 0.036 0.339 | 0.55 | Hg6 | 2.25 |
| F24 | 0.86 | 0.208 0.536 0.050 | 0.57 | Hg2 | 2.20 |
| F21 | 0.85 | 0.042 0.643 0.097 | 0.54 | Hg2 | 2.17 |
| F26 | 0.85 | 0.292 0.143 0.292 | 0.53 | Hg6 | 2.18 |
| F20 | 0.85 | 0.000 0.679 0.153 | 0.53 | Hg5 | 2.16 |
| F28 | 0.85 | 0.750 0.679 0.247 | 0.57 | Hg3 | 2.15 |
| F25 | 0.85 | 0.792 0.714 0.281 | 0.54 | Hg3 | 2.17 |
| F19 | 0.85 | 0.500 0.214 0.144 | 0.55 | Hg1 | 2.19 |
| F29 | 0.85 | 0.083 0.679 0.189 | 0.55 | Hg5 | 2.08 |
| F27 | 0.85 | 0.458 0.179 0.236 | 0.55 | Hg4 | 2.12 |
| F22 | 0.85 | 0.542 0.214 0.108 | 0.54 | Hg1 | 2.16 |
| F30 | 0.85 | 0.375 0.214 0.200 | 0.55 | Hg4 | 2.14 |
| Hg2 | 0.60 | 0.500 0.714 0.072 | 0.49 | F24 | 1.66 |
| Hg6 | 0.60 | 0.750 0.143 0.317 | 0.47 | F35 | 1.61 |

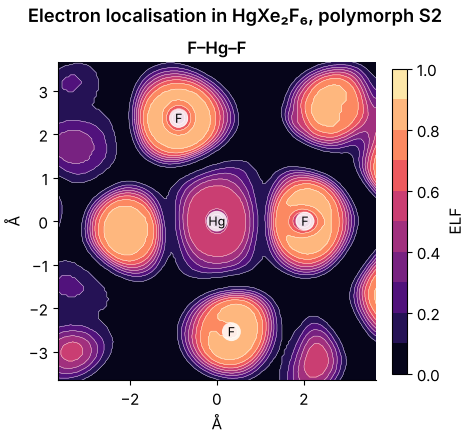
The electron localisation function of the valence electrons in a plane through F–Hg–F. Atoms within 0.35 Å of a plane are labelled, and values inside their cores mean nothing. Any specks or ragged edges where the density is low are numerical noise.

VASP averages an electron's electrostatic energy in the smooth density over a small sphere round each nucleus. Between atoms of one element, a lower energy tends to bind the core electrons more tightly. It isn't a core level, which also feels exchange and correlation, and the true shape of the atom's own shells inside its sphere. So calculated core levels can split by more or less. These are VASP's values in eV, with the atoms in order of atomic number.

```
 average (electrostatic) potential at core
       1-121.2908       2-121.2925       3-121.2876       4-121.2896       5-121.2885
       6-121.2885       7-121.2957       8-121.2963       9-121.2948      10-121.2964
      11-121.2928      12-121.2939      13-121.2935      14-121.4038      15-121.3015
      16-121.2876      17-121.2974      18-121.3012      19-120.6813      20-120.6812
      21-120.8176      22-120.6381      23-121.5490      24-119.9068      25-120.6518
      26-120.8007      27-120.6377      28-120.6843      29-120.6881      30-120.6638
      31-121.2715      32-121.2887      33-121.3833      34-121.2755      35-119.8949
      36-121.5322      37 -62.3084      38 -62.3077      39 -62.3175      40 -62.3148
      41 -62.3132      42 -62.3108      43 -62.3271      44 -62.3189      45 -62.3171
      46 -62.3064      47 -62.3109      48 -62.2973      49 -98.3901      50 -98.4200
      51 -98.4049      52 -98.4056      53 -98.4032      54 -98.4161
```

| Site | Energy at the core (eV) | Below the element's mean (eV) | Madelung potential of the Bader charges (V) | Of the nominal charges (V) |
| --- | --- | --- | --- | --- |
| Hg1 | -98.390 | -0.02 | -14.48 | -21.36 |
| Hg2 | -98.420 | +0.01 | -13.89 | -21.08 |
| Hg3 | -98.405 | 0.00 | -14.38 | -21.27 |
| Hg4 | -98.406 | 0.00 | -14.35 | -21.19 |
| Hg5 | -98.403 | 0.00 | -14.41 | -21.25 |
| Hg6 | -98.416 | +0.01 | -13.88 | -21.07 |
| Xe1 | -62.308 | 0.00 | -10.54 | -17.17 |
| Xe2 | -62.308 | 0.00 | -10.55 | -17.18 |
| Xe3 | -62.318 | 0.00 | -10.75 | -17.29 |
| Xe4 | -62.315 | 0.00 | -10.53 | -17.15 |
| Xe5 | -62.313 | 0.00 | -10.53 | -17.16 |
| Xe6 | -62.311 | 0.00 | -10.53 | -17.16 |
| Xe7 | -62.327 | +0.01 | -10.51 | -17.14 |
| Xe8 | -62.319 | +0.01 | -10.53 | -17.13 |
| Xe9 | -62.317 | 0.00 | -10.53 | -17.14 |
| Xe10 | -62.306 | -0.01 | -10.56 | -17.18 |
| Xe11 | -62.311 | 0.00 | -10.53 | -17.20 |
| Xe12 | -62.297 | -0.02 | -10.78 | -17.36 |
| F1 | -121.291 | +0.22 | +6.49 | +10.37 |
| F2 | -121.293 | +0.22 | +6.49 | +10.37 |
| F3 | -121.288 | +0.22 | +6.48 | +10.36 |
| F4 | -121.290 | +0.22 | +6.48 | +10.36 |
| F5 | -121.288 | +0.22 | +6.47 | +10.35 |
| F6 | -121.288 | +0.22 | +6.46 | +10.35 |
| F7 | -121.296 | +0.23 | +6.49 | +10.39 |
| F8 | -121.296 | +0.23 | +6.49 | +10.38 |
| F9 | -121.295 | +0.23 | +6.49 | +10.38 |
| F10 | -121.296 | +0.23 | +6.49 | +10.38 |
| F11 | -121.293 | +0.23 | +6.49 | +10.37 |
| F12 | -121.294 | +0.23 | +6.49 | +10.37 |
| F13 | -121.293 | +0.23 | +6.42 | +10.37 |
| F14 | -121.404 | +0.34 | +6.41 | +10.36 |
| F15 | -121.302 | +0.23 | +6.50 | +10.41 |
| F16 | -121.288 | +0.22 | +6.49 | +10.40 |
| F17 | -121.297 | +0.23 | +6.49 | +10.39 |
| F18 | -121.301 | +0.23 | +6.49 | +10.39 |
| F19 | -120.681 | -0.39 | +5.86 | +8.77 |
| F20 | -120.681 | -0.39 | +5.85 | +8.75 |
| F21 | -120.818 | -0.25 | +5.88 | +8.89 |
| F22 | -120.638 | -0.43 | +5.88 | +8.76 |
| F23 | -121.549 | +0.48 | +5.74 | +9.46 |
| F24 | -119.907 | -1.16 | +5.87 | +8.95 |
| F25 | -120.652 | -0.42 | +5.87 | +8.77 |
| F26 | -120.801 | -0.27 | +5.91 | +8.93 |
| F27 | -120.638 | -0.43 | +5.80 | +8.68 |
| F28 | -120.684 | -0.38 | +5.81 | +8.73 |
| F29 | -120.688 | -0.38 | +5.83 | +8.75 |
| F30 | -120.664 | -0.40 | +5.79 | +8.69 |
| F31 | -121.272 | +0.20 | +6.46 | +10.35 |
| F32 | -121.289 | +0.22 | +6.48 | +10.36 |
| F33 | -121.383 | +0.32 | +6.38 | +10.28 |
| F34 | -121.275 | +0.21 | +6.38 | +10.29 |
| F35 | -119.895 | -1.17 | +5.86 | +8.93 |
| F36 | -121.532 | +0.46 | +5.73 | +9.43 |

The Madelung potentials are Ewald sums over point charges at the other nuclei. A higher one binds electrons more tightly, but it leaves out the atom's own charge and the shapes of its neighbours, so it need not follow small shifts. Their energy, E = ½ Σ qV, is -3.83 eV per atom with the Bader charges and -9.44 with the nominal ones.

## Thermal expansion and heat capacity of polymorph S2

The phonons here are calculated in the learned interatomic potential that was used for the structure search.

A harmonic crystal doesn't expand. A real one does because its frequencies change with strain, so that straining it can lower the phonons' free energy at the cost of some elastic energy. Two routes are taken. The first expands to first order about the static structure, which gives every direction. The second finds the least of the free energy over several volumes, which also gives the bulk modulus against temperature, but it keeps the static shape of the cell at each volume. Neither includes the change of frequency that the phonons' own amplitudes bring.

### Polymorph S2

The structure (P1, 54 atoms) was taken from DFT and relaxed again in the learned potential, since phonons need a structure at rest in the forces that are used. Its volume went from 18.123 to 18.324 Å³ per atom, a change of 1.1%, and the furthest that an atom moved within the cell was 0.177 Å. The conventional cell is then a = 3.958, b = 4.278 and c = 58.442 Å, with α = 90.0°, β = 88.7° and γ = 90.0°.

The force constants come from moving each of the 54 atoms of the primitive cell by ±0.02 Å along three axes, in a supercell of 3564 atoms whose shortest repeat is 35.0 Å. On a mesh of 18×16×2 wave vectors, which avoids Γ, the frequencies reach 17.83 THz and average 6.20 THz. As interpolated, the lowest is imaginary, at 0.29i THz, and the 0.02% of the modes that are imaginary or under 0.1 THz are left out of every sum.

The softest interpolated modes were calculated again in supercells that hold their wave vectors, which are given in the conventional cell's reciprocal axes.

| q | Atoms in the supercell | Lowest mode as interpolated (THz) | Calculated directly (THz) |
| --- | --- | --- | --- |
| (0, −1/13, −3/13) | 702 | 0.25i | 0.27 |
| (0, 0, −1/2) | 108 | 0.12i | 0.10 |

The mesh's modes are spread as follows, per atom of the crystal. Each mode is divided among the elements by their shares of its kinetic energy.

| Frequency (THz) | All | F | Xe | Hg |
| --- | --- | --- | --- | --- |
| 0.00 to 0.59 | 0.0135 | 0.0028 | 0.0061 | 0.0046 |
| 0.59 to 1.19 | 0.1303 | 0.0248 | 0.0534 | 0.0521 |
| 1.19 to 1.78 | 0.3902 | 0.0779 | 0.2128 | 0.0996 |
| 1.78 to 2.38 | 0.3657 | 0.0910 | 0.1956 | 0.0792 |
| 2.38 to 2.97 | 0.1899 | 0.0886 | 0.0498 | 0.0516 |
| 2.97 to 3.57 | 0.2094 | 0.1829 | 0.0166 | 0.0100 |
| 3.57 to 4.16 | 0.2207 | 0.2082 | 0.0078 | 0.0047 |
| 4.16 to 4.75 | 0.0763 | 0.0703 | 0.0011 | 0.0049 |
| 4.75 to 5.35 | 0.0820 | 0.0751 | 0.0032 | 0.0038 |
| 5.35 to 5.94 | 0.0498 | 0.0474 | 0.0003 | 0.0022 |
| 5.94 to 6.54 | 0.0893 | 0.0790 | 0.0090 | 0.0014 |
| 6.54 to 7.13 | 0.2547 | 0.2196 | 0.0340 | 0.0011 |
| 7.13 to 7.73 | 0.2101 | 0.1866 | 0.0223 | 0.0012 |
| 7.73 to 8.32 | 0.0508 | 0.0472 | 0.0033 | 0.0003 |
| 8.91 to 9.51 | 0.0003 | 0.0003 | 0.0000 | 0.0000 |
| 9.51 to 10.10 | 0.0023 | 0.0023 | 0.0000 | 0.0000 |
| 10.10 to 10.70 | 0.0064 | 0.0064 | 0.0000 | 0.0001 |
| 10.70 to 11.29 | 0.0103 | 0.0101 | 0.0000 | 0.0001 |
| 11.29 to 11.89 | 0.0170 | 0.0167 | 0.0000 | 0.0003 |
| 11.89 to 12.48 | 0.0201 | 0.0196 | 0.0000 | 0.0004 |
| 12.48 to 13.07 | 0.0270 | 0.0258 | 0.0002 | 0.0010 |
| 13.07 to 13.67 | 0.0332 | 0.0307 | 0.0004 | 0.0020 |
| 13.67 to 14.26 | 0.0465 | 0.0407 | 0.0015 | 0.0042 |
| 14.26 to 14.86 | 0.0627 | 0.0514 | 0.0090 | 0.0023 |
| 14.86 to 15.45 | 0.3104 | 0.2859 | 0.0231 | 0.0014 |
| 15.45 to 16.04 | 0.0927 | 0.0782 | 0.0111 | 0.0034 |
| 16.04 to 16.64 | 0.0289 | 0.0237 | 0.0042 | 0.0011 |
| 16.64 to 17.23 | 0.0080 | 0.0063 | 0.0015 | 0.0001 |
| 17.23 to 17.83 | 0.0009 | 0.0007 | 0.0002 | 0.0000 |

#### Heat capacity and entropy

With x = hν/kT, a mode adds k·x²eˣ/(eˣ − 1)² to the heat capacity, k[x/(eˣ − 1) − ln(1 − e⁻ˣ)] to the entropy, and hν/2 + kT ln(1 − e⁻ˣ) to the free energy. These are averaged over the mesh, and given per atom. The mean square frequency is 63.28 THz², which corresponds to a Debye temperature of (h/k)·√(5⟨ν²⟩/3) = 493 K.

| T (K) | Free energy (meV) | Energy (meV) | Entropy (k) | Cv (k) | Cv (J/(g K)) |
| --- | --- | --- | --- | --- | --- |
| 0 | 38.47 | 38.47 | 0.0000 | 0.0000 | 0.0000 |
| 30 | 38.21 | 39.06 | 0.3267 | 0.6308 | 0.0818 |
| 40 | 37.84 | 39.72 | 0.5441 | 0.8848 | 0.1147 |
| 50 | 37.28 | 40.57 | 0.7649 | 1.0954 | 0.1420 |
| 75 | 35.05 | 43.39 | 1.2894 | 1.4933 | 0.1936 |
| 100 | 31.76 | 46.92 | 1.7595 | 1.7738 | 0.2300 |
| 125 | 27.51 | 50.98 | 2.1791 | 1.9860 | 0.2575 |
| 150 | 22.40 | 55.45 | 2.5566 | 2.1543 | 0.2793 |
| 200 | 9.93 | 65.30 | 3.2125 | 2.4001 | 0.3112 |
| 250 | −5.14 | 76.01 | 3.7667 | 2.5621 | 0.3322 |
| 300 | −22.42 | 87.30 | 4.2441 | 2.6706 | 0.3462 |
| 350 | −41.62 | 98.98 | 4.6617 | 2.7451 | 0.3559 |
| 400 | −62.52 | 110.92 | 5.0319 | 2.7979 | 0.3627 |
| 450 | −84.93 | 123.07 | 5.3638 | 2.8362 | 0.3677 |
| 500 | −108.70 | 135.35 | 5.6641 | 2.8648 | 0.3714 |
| 600 | −159.84 | 160.22 | 6.1902 | 2.9037 | 0.3765 |
| 700 | −215.17 | 185.35 | 6.6398 | 2.9281 | 0.3796 |
| 800 | −274.11 | 210.66 | 7.0319 | 2.9443 | 0.3817 |
| 900 | −336.23 | 236.08 | 7.3794 | 2.9556 | 0.3832 |
| 1000 | −401.19 | 261.59 | 7.6912 | 2.9637 | 0.3842 |

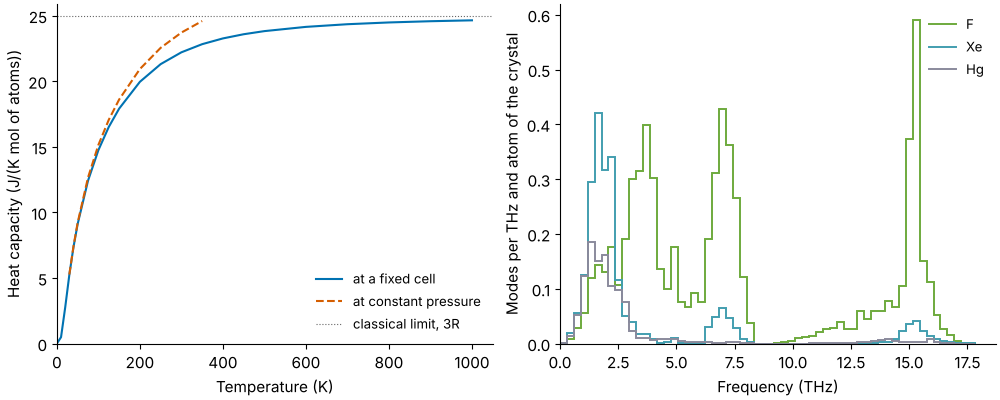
The lattice's heat capacity in S2 (left), and the density of the phonons from which it comes, divided among the elements by their shares of each mode's kinetic energy (right). The curve at constant pressure ends before the strain from warming passes 1.7% in the mean or 3% in one direction.

#### Stiffness

The cell was strained by ±0.6% in each of the six Voigt directions, with shears as engineering strains, and its atoms were relaxed each time. x, y and z are the Cartesian axes in which the conventional cell's unit vectors are a = (1.000, 0.000, 0.000), b = (0.000, −1.000, 0.000), c = (0.022, 0.000, −1.000). Stresses are in GPa, and positive in tension.

| Strain | xx | yy | zz | yz | xz | xy | Energy (meV/atom) | Largest shift (Å) |
| --- | --- | --- | --- | --- | --- | --- | --- | --- |
| +xx | 0.166 | 0.073 | 0.061 | 0.000 | 0.007 | 0.000 | 0.058 | 0.039 |
| −xx | −0.181 | −0.077 | −0.064 | 0.000 | −0.007 | 0.000 | 0.061 | 0.038 |
| +yy | 0.074 | 0.142 | 0.068 | 0.000 | 0.005 | 0.000 | 0.046 | 0.025 |
| −yy | −0.077 | −0.145 | −0.069 | 0.000 | −0.006 | 0.000 | 0.049 | 0.027 |
| +zz | 0.058 | 0.065 | 0.337 | 0.000 | 0.003 | 0.000 | 0.114 | 0.026 |
| −zz | −0.066 | −0.072 | −0.358 | 0.000 | −0.004 | 0.000 | 0.122 | 0.026 |
| +yz | −0.001 | −0.001 | −0.002 | 0.082 | 0.000 | 0.003 | 0.025 | 0.015 |
| −yz | −0.001 | −0.001 | −0.002 | −0.082 | 0.000 | −0.003 | 0.025 | 0.015 |
| +xz | 0.007 | 0.004 | 0.002 | 0.000 | 0.062 | 0.000 | 0.018 | 0.029 |
| −xz | −0.007 | −0.007 | −0.006 | 0.000 | −0.062 | 0.000 | 0.018 | 0.029 |
| +xy | −0.001 | −0.001 | −0.001 | 0.003 | 0.000 | 0.088 | 0.027 | 0.010 |
| −xy | −0.001 | −0.001 | −0.001 | −0.003 | 0.000 | −0.088 | 0.027 | 0.010 |

Each column of the stiffness is the difference between two such stresses over 0.012. So C₁₁ = (0.166 − (−0.181))/0.012 = 28.9 GPa. Making the matrix symmetric and giving it the relaxed structure's symmetry changes no entry by more than 0.1 GPa.

| C (GPa) | xx | yy | zz | yz | xz | xy |
| --- | --- | --- | --- | --- | --- | --- |
| xx | 28.9 | 12.6 | 10.4 | 0.0 | 1.1 | 0.0 |
| yy | 12.6 | 23.9 | 11.4 | 0.0 | 0.9 | 0.0 |
| zz | 10.4 | 11.4 | 57.9 | 0.0 | 0.6 | 0.0 |
| yz | 0.0 | 0.0 | 0.0 | 13.6 | 0.0 | 0.5 |
| xz | 1.1 | 0.9 | 0.6 | 0.0 | 10.3 | 0.0 |
| xy | 0.0 | 0.0 | 0.0 | 0.5 | 0.0 | 14.7 |

Its least eigenvalue is 10.2 GPa, so it resists every strain. Its inverse is the compliance S, and one over the sum of S's upper left nine entries is the static bulk modulus under even pressure, 17.9 GPa.

#### Grüneisen parameters

The force constants were calculated again in each of the twelve strained cells. A mode with eigenvector e and angular frequency ω then has γᵢ = −⟨e|∂D/∂εᵢ|e⟩/(2ω²) = −∂ln ω/∂εᵢ, where D is the dynamical matrix, and its volume parameter is the mean of γ along x, y and z. The optical modes at Γ are these. Each tensor is given the relaxed structure's symmetry, since a supercell can have less. Modes within 0.005 THz share their mean. No separate long-range electric term is added to the phonons, so the splitting of longitudinal from transverse optical modes is missing at Γ and rough near it.

| Mode | THz | Mostly | γ xx | γ yy | γ zz | γ volume |
| --- | --- | --- | --- | --- | --- | --- |
| 4 | 0.21 | Xe 44% | −0.15 | 5.26 | 4.37 | 3.16 |
| 5 | 0.25 | Xe 45% | 2.28 | 2.44 | 3.16 | 2.63 |
| 6 | 0.26 | Xe 70% | −0.41 | 3.20 | 3.87 | 2.22 |
| 7 | 0.29 | Xe 63% | 0.92 | 1.80 | 2.72 | 1.81 |
| 8 | 0.46 | Xe 41% | −0.66 | 2.89 | 5.15 | 2.46 |
| 9 | 0.48 | Xe 63% | 1.31 | 3.11 | 4.84 | 3.09 |
| 10 | 0.51 | Hg 41% | 3.47 | 2.65 | 2.32 | 2.81 |
| 11 | 0.52 | Hg 40% | 1.56 | 1.85 | 2.79 | 2.07 |
| 12 | 0.55 | Xe 63% | 2.58 | 1.49 | 3.22 | 2.43 |
| 13 | 0.58 | Xe 64% | 3.29 | 0.50 | 3.88 | 2.56 |
| 14 | 0.68 | Xe 54% | 0.68 | 3.57 | 3.81 | 2.68 |
| 15 | 0.79 | Xe 63% | 0.55 | 2.90 | 2.89 | 2.11 |
| 16 | 0.80 | Xe 57% | 2.11 | 1.70 | 3.60 | 2.47 |
| 17 | 0.84 | Xe 43% | 1.37 | 1.54 | 2.41 | 1.78 |
| 18 | 0.99 | Xe 64% | 0.67 | 1.99 | 2.93 | 1.86 |
| 19 | 0.99 | Hg 54% | 0.67 | 1.99 | 2.93 | 1.86 |
| 20 | 1.06 | Xe 44% | 1.37 | 2.13 | 4.03 | 2.51 |
| 21 | 1.06 | Xe 41% | 1.37 | 2.13 | 4.03 | 2.51 |
| 22 | 1.08 | Xe 59% | 1.62 | 1.91 | 4.11 | 2.55 |
| 23 | 1.14 | Xe 56% | 2.00 | 1.76 | 3.23 | 2.33 |
| 24 | 1.21 | Xe 56% | 0.97 | 2.92 | 3.43 | 2.44 |
| 25 | 1.31 | Xe 40% | 0.75 | 1.83 | 2.43 | 1.67 |
| 26 | 1.36 | Hg 53% | 0.89 | 1.45 | 2.70 | 1.68 |
| 27 | 1.39 | Xe 59% | 2.33 | 1.95 | 3.80 | 2.69 |
| 28 | 1.43 | Xe 56% | 1.19 | 2.40 | 3.57 | 2.38 |
| 29 | 1.44 | Hg 45% | 1.11 | 1.77 | 2.61 | 1.83 |
| 30 | 1.57 | Xe 46% | 1.62 | 1.93 | 4.42 | 2.66 |
| 31 | 1.60 | Xe 60% | 1.36 | 2.40 | 3.54 | 2.43 |
| 32 | 1.62 | Xe 55% | 2.31 | 2.01 | 3.72 | 2.68 |
| 33 | 1.65 | Xe 44% | 1.27 | 2.15 | 2.81 | 2.08 |
| 34 | 1.67 | Hg 58% | 0.79 | 1.36 | 2.31 | 1.49 |
| 35 | 1.79 | Xe 42% | 0.91 | 2.05 | 2.65 | 1.87 |
| 36 | 1.83 | Xe 48% | 1.92 | 1.93 | 3.43 | 2.43 |
| 37 | 1.86 | Xe 54% | 1.29 | 2.28 | 3.19 | 2.25 |
| 38 | 1.89 | Hg 72% | 0.35 | 1.25 | 2.24 | 1.28 |
| 39 | 1.92 | Hg 46% | 1.11 | 1.47 | 3.03 | 1.87 |
| 40 | 1.98 | Xe 57% | 1.61 | 2.43 | 3.20 | 2.41 |
| 41 | 2.00 | Xe 52% | 1.45 | 1.87 | 2.94 | 2.08 |
| 42 | 2.01 | Xe 48% | 1.45 | 1.87 | 2.94 | 2.08 |
| 43 | 2.05 | Hg 46% | 0.69 | 1.88 | 1.67 | 1.41 |
| 44 | 2.14 | Xe 73% | 2.45 | 2.17 | 3.09 | 2.57 |
| 45 | 2.16 | Xe 60% | 1.74 | 2.30 | 3.22 | 2.42 |
| 46 | 2.20 | Xe 85% | 2.60 | 2.30 | 2.85 | 2.58 |
| 47 | 2.22 | F 49% | 1.17 | 1.33 | 2.82 | 1.77 |
| 48 | 2.30 | Xe 66% | 1.57 | 1.85 | 3.73 | 2.39 |
| 49 | 2.42 | Xe 54% | 1.62 | 1.90 | 3.01 | 2.18 |
| 50 | 2.46 | F 82% | 1.34 | 3.49 | 3.00 | 2.61 |
| 51 | 2.53 | F 36% | 1.70 | 2.15 | 2.81 | 2.22 |
| 52 | 2.57 | Xe 71% | 1.90 | 2.27 | 3.29 | 2.48 |
| 53 | 2.63 | F 63% | 1.50 | 2.99 | 2.31 | 2.27 |
| 54 | 2.66 | Xe 68% | 2.02 | 2.39 | 3.11 | 2.51 |
| 55 | 2.71 | Xe 72% | 2.05 | 2.57 | 2.94 | 2.52 |
| 56 | 2.72 | F 91% | 2.76 | 2.20 | 3.28 | 2.75 |
| 57 | 2.74 | F 68% | 1.55 | 3.41 | 2.27 | 2.41 |
| 58 | 2.85 | Hg 64% | −0.42 | 3.28 | 1.97 | 1.61 |
| 59 | 2.86 | F 83% | 2.64 | 2.18 | 2.71 | 2.51 |
| 60 | 2.88 | F 61% | 1.30 | 3.41 | 1.82 | 2.18 |
| 61 | 2.96 | F 63% | 0.91 | 2.42 | 1.71 | 1.68 |
| 62 | 3.02 | F 81% | 2.63 | 2.17 | 2.19 | 2.33 |
| 63 | 3.03 | F 63% | 0.92 | 2.38 | 1.36 | 1.55 |
| 64 | 3.11 | F 81% | 1.38 | 1.74 | 0.42 | 1.18 |
| 65 | 3.18 | F 81% | 2.58 | 2.15 | 1.65 | 2.13 |
| 66 | 3.21 | F 76% | 1.22 | 1.21 | 0.33 | 0.92 |
| 67 | 3.27 | F 82% | 1.46 | 2.58 | −0.02 | 1.34 |
| 68 | 3.33 | F 82% | 2.48 | 2.08 | 1.29 | 1.95 |
| 69 | 3.41 | F 89% | 1.51 | 3.27 | −0.48 | 1.43 |
| 70 | 3.47 | F 86% | 2.10 | 1.88 | 1.25 | 1.74 |
| 71 | 3.53 | F 90% | 1.65 | 2.11 | −0.20 | 1.19 |
| 72 | 3.56 | F 88% | 1.75 | 2.04 | 1.36 | 1.72 |
| 73 | 3.57 | F 88% | 1.30 | 1.09 | −0.01 | 0.80 |
| 74 | 3.60 | F 93% | −0.94 | 2.88 | 0.96 | 0.97 |
| 75 | 3.63 | F 89% | 2.12 | 2.10 | 0.69 | 1.64 |
| 76 | 3.67 | F 96% | 1.53 | 3.58 | −1.50 | 1.20 |
| 77 | 3.75 | F 99% | 1.70 | 3.74 | −1.74 | 1.23 |
| 78 | 3.76 | F 89% | 1.24 | 2.76 | 0.69 | 1.57 |
| 79 | 3.76 | F 88% | 1.24 | 2.76 | 0.69 | 1.57 |
| 80 | 3.92 | F 92% | 2.81 | 2.32 | −0.69 | 1.48 |
| 81 | 4.05 | F 94% | 1.90 | 0.04 | 1.10 | 1.01 |
| 82 | 4.07 | F 95% | 2.92 | 2.36 | −1.24 | 1.35 |
| 83 | 4.16 | F 96% | 1.19 | 2.19 | −0.14 | 1.08 |
| 84 | 4.17 | F 96% | 1.26 | 2.09 | −0.17 | 1.06 |
| 85 | 4.18 | F 98% | 2.98 | 2.45 | −1.58 | 1.28 |
| 86 | 4.20 | F 91% | −0.93 | 2.49 | 1.22 | 0.93 |
| 87 | 4.41 | F 86% | −0.82 | 1.05 | 1.19 | 0.47 |
| 88 | 4.49 | F 86% | −0.63 | 1.60 | 1.50 | 0.82 |
| 89 | 5.00 | F 90% | 1.76 | 1.25 | 0.01 | 1.01 |
| 90 | 5.00 | F 90% | 1.76 | 1.25 | 0.01 | 1.01 |
| 91 | 5.26 | F 91% | 1.09 | −0.33 | 1.27 | 0.68 |
| 92 | 5.49 | F 94% | −0.68 | −1.21 | 0.33 | −0.52 |
| 93 | 5.75 | F 89% | −0.42 | −0.23 | −0.63 | −0.43 |
| 94 | 6.16 | F 94% | 1.94 | 1.62 | −0.09 | 1.16 |
| 95 | 6.22 | F 96% | 1.41 | 1.17 | 0.75 | 1.11 |
| 96 | 6.26 | F 78% | 0.15 | 0.29 | 0.23 | 0.22 |
| 97 | 6.31 | F 79% | 0.22 | 0.22 | 0.35 | 0.26 |
| 98 | 6.31 | F 79% | 0.16 | 0.35 | 0.25 | 0.25 |
| 99 | 6.34 | F 97% | 1.08 | 1.64 | 0.73 | 1.15 |
| 100 | 6.41 | F 81% | 0.17 | 0.48 | 0.21 | 0.29 |
| 101 | 6.41 | F 81% | 0.38 | 0.44 | 0.24 | 0.35 |
| 102 | 6.52 | F 83% | 0.16 | 0.56 | 0.15 | 0.29 |
| 103 | 6.56 | F 83% | 0.49 | 0.46 | 0.11 | 0.35 |
| 104 | 6.64 | F 98% | 0.82 | 1.41 | 0.07 | 0.77 |
| 105 | 6.64 | F 85% | 0.82 | 1.41 | 0.07 | 0.77 |
| 106 | 6.74 | F 85% | 0.60 | 0.53 | 0.03 | 0.39 |
| 107 | 6.77 | F 86% | 0.25 | 0.73 | −0.01 | 0.32 |
| 108 | 6.88 | F 88% | 0.42 | 0.93 | 0.21 | 0.52 |
| 109 | 6.89 | F 97% | 1.24 | 1.90 | 2.05 | 1.73 |
| 110 | 6.91 | F 87% | 0.74 | 0.63 | −0.02 | 0.45 |
| 111 | 6.99 | F 87% | 0.25 | 0.81 | −0.12 | 0.32 |
| 112 | 7.01 | F 99% | 1.30 | 1.87 | 0.36 | 1.18 |
| 113 | 7.07 | F 88% | 0.30 | 0.88 | −0.17 | 0.33 |
| 114 | 7.08 | F 88% | 0.74 | 0.56 | −0.16 | 0.38 |
| 115 | 7.15 | F 88% | 0.29 | 0.91 | −0.21 | 0.33 |
| 116 | 7.21 | F 89% | 0.29 | 0.92 | −0.28 | 0.31 |
| 117 | 7.23 | F 89% | 0.81 | 0.58 | −0.20 | 0.39 |
| 118 | 7.24 | F 89% | 0.28 | 0.94 | −0.28 | 0.31 |
| 119 | 7.33 | F 97% | 0.98 | 1.45 | 0.38 | 0.94 |
| 120 | 7.36 | F 92% | 0.89 | 0.80 | −0.07 | 0.54 |
| 121 | 7.45 | F 90% | 0.86 | 0.58 | −0.26 | 0.39 |
| 122 | 7.51 | F 90% | 0.88 | 0.59 | −0.27 | 0.40 |
| 123 | 7.66 | F 100% | 1.20 | 1.76 | 0.64 | 1.20 |
| 124 | 7.85 | F 99% | 1.16 | 1.77 | 0.51 | 1.15 |
| 125 | 8.00 | F 94% | 1.14 | 0.94 | 0.52 | 0.87 |
| 126 | 8.00 | F 94% | 1.14 | 0.94 | 0.52 | 0.87 |
| 127 | 9.37 | F 100% | −1.87 | −4.39 | −0.96 | −2.40 |
| 128 | 9.97 | F 99% | −1.54 | −3.46 | −0.75 | −1.91 |
| 129 | 10.90 | F 97% | −1.27 | −2.48 | −0.66 | −1.47 |
| 130 | 11.73 | F 96% | −1.12 | −1.99 | −0.54 | −1.22 |
| 131 | 12.89 | F 93% | −1.12 | −1.69 | −0.55 | −1.12 |
| 132 | 13.40 | F 94% | −0.85 | −1.10 | −0.31 | −0.76 |
| 133 | 13.78 | F 85% | −1.02 | −1.67 | −0.65 | −1.11 |
| 134 | 14.36 | F 91% | −0.90 | −1.04 | −0.26 | −0.74 |
| 135 | 14.52 | F 88% | −0.94 | −1.46 | −0.43 | −0.94 |
| 136 | 15.03 | F 89% | −0.63 | −0.93 | −0.13 | −0.56 |
| 137 | 15.10 | F 100% | 0.10 | 0.07 | 0.43 | 0.20 |
| 138 | 15.11 | F 100% | 0.10 | 0.07 | 0.43 | 0.20 |
| 139 | 15.11 | F 100% | 0.09 | 0.10 | 0.45 | 0.22 |
| 140 | 15.12 | F 100% | 0.09 | 0.10 | 0.45 | 0.22 |
| 141 | 15.12 | F 99% | 0.09 | 0.08 | 0.36 | 0.17 |
| 142 | 15.15 | F 99% | 0.10 | 0.10 | 0.34 | 0.18 |
| 143 | 15.21 | F 97% | 0.08 | 0.06 | 0.31 | 0.15 |
| 144 | 15.26 | F 97% | 0.05 | 0.05 | 0.30 | 0.13 |
| 145 | 15.36 | F 95% | 0.05 | 0.04 | 0.27 | 0.12 |
| 146 | 15.40 | F 95% | −0.09 | −0.11 | 0.22 | 0.01 |
| 147 | 15.55 | F 95% | 0.02 | −0.05 | 0.29 | 0.08 |
| 148 | 15.58 | F 95% | −0.08 | −0.17 | 0.24 | 0.00 |
| 149 | 15.87 | F 85% | −0.17 | −0.23 | 0.10 | −0.10 |
| 150 | 15.92 | F 78% | −0.13 | −0.20 | −0.08 | −0.14 |
| 151 | 16.16 | F 83% | −0.12 | −0.17 | 0.08 | −0.07 |
| 152 | 16.23 | F 82% | −0.11 | −0.24 | 0.06 | −0.10 |
| 153 | 16.45 | F 82% | −0.22 | −0.42 | 0.09 | −0.18 |
| 154 | 16.56 | F 81% | −0.03 | 0.02 | 0.20 | 0.06 |
| 155 | 16.78 | F 80% | −0.01 | 0.00 | 0.27 | 0.09 |
| 156 | 16.97 | F 80% | 0.02 | 0.03 | 0.25 | 0.10 |
| 157 | 17.12 | F 79% | 0.05 | 0.05 | 0.28 | 0.12 |
| 158 | 17.25 | F 78% | 0.05 | 0.06 | 0.28 | 0.13 |
| 159 | 17.34 | F 78% | 0.03 | 0.05 | 0.25 | 0.11 |
| 160 | 17.48 | F 78% | 0.04 | 0.07 | 0.23 | 0.11 |
| 161 | 17.69 | F 78% | 0.08 | 0.12 | 0.25 | 0.15 |
| 162 | 17.93 | F 78% | 0.06 | 0.02 | 0.13 | 0.07 |

Over the whole mesh, with the branches numbered by frequency at each wave vector:

| Branch | Range (THz) | Mean γ | Its standard deviation | Heat capacity at 300 K (k) | Mostly |
| --- | --- | --- | --- | --- | --- |
| 1 | 0.29i to 1.17 | 3.85 | 3.24 | 0.978 | Hg 67% |
| 2 | 0.02i to 1.23 | 3.22 | 2.35 | 0.988 | Hg 59% |
| 3 | 0.14 to 1.32 | 2.08 | 0.84 | 0.998 | Hg 45% |
| 4 | 0.22 to 1.37 | 2.01 | 0.75 | 0.998 | Hg 42% |
| 5 | 0.29 to 1.45 | 2.13 | 0.60 | 0.997 | Xe 42% |
| 6 | 0.33 to 1.50 | 2.07 | 0.52 | 0.997 | Xe 43% |
| 7 | 0.35 to 1.52 | 2.20 | 0.51 | 0.997 | Xe 47% |
| 8 | 0.43 to 1.52 | 2.16 | 0.41 | 0.997 | Xe 50% |
| 9 | 0.47 to 1.55 | 2.22 | 0.42 | 0.997 | Xe 50% |
| 10 | 0.49 to 1.56 | 2.19 | 0.38 | 0.997 | Xe 50% |
| 11 | 0.55 to 1.57 | 2.11 | 0.38 | 0.997 | Xe 54% |
| 12 | 0.61 to 1.57 | 2.20 | 0.48 | 0.996 | Xe 54% |
| 13 | 0.67 to 1.59 | 2.12 | 0.39 | 0.996 | Xe 57% |
| 14 | 0.69 to 1.60 | 2.16 | 0.41 | 0.996 | Xe 56% |
| 15 | 0.76 to 1.61 | 2.10 | 0.35 | 0.996 | Xe 61% |
| 16 | 0.83 to 1.62 | 2.15 | 0.30 | 0.996 | Xe 61% |
| 17 | 0.90 to 1.62 | 2.09 | 0.32 | 0.996 | Xe 58% |
| 18 | 0.92 to 1.63 | 2.10 | 0.31 | 0.996 | Xe 59% |
| 19 | 0.95 to 1.64 | 2.18 | 0.37 | 0.995 | Xe 58% |
| 20 | 1.03 to 1.65 | 2.19 | 0.34 | 0.995 | Xe 57% |
| 21 | 1.05 to 1.68 | 2.22 | 0.34 | 0.995 | Xe 59% |
| 22 | 1.18 to 1.72 | 2.22 | 0.33 | 0.995 | Xe 59% |
| 23 | 1.18 to 1.75 | 2.22 | 0.30 | 0.995 | Xe 60% |
| 24 | 1.21 to 1.76 | 2.18 | 0.31 | 0.994 | Xe 58% |
| 25 | 1.32 to 1.80 | 2.14 | 0.26 | 0.994 | Xe 57% |
| 26 | 1.33 to 1.81 | 2.13 | 0.34 | 0.994 | Xe 55% |
| 27 | 1.39 to 1.84 | 2.18 | 0.27 | 0.994 | Xe 55% |
| 28 | 1.44 to 1.86 | 2.20 | 0.25 | 0.994 | Xe 56% |
| 29 | 1.45 to 1.88 | 2.18 | 0.28 | 0.993 | Xe 52% |
| 30 | 1.55 to 1.90 | 2.20 | 0.33 | 0.993 | Xe 52% |
| 31 | 1.59 to 1.94 | 2.20 | 0.30 | 0.993 | Xe 50% |
| 32 | 1.63 to 2.00 | 2.23 | 0.30 | 0.993 | Xe 52% |
| 33 | 1.67 to 2.01 | 2.27 | 0.30 | 0.993 | Xe 51% |
| 34 | 1.70 to 2.05 | 2.27 | 0.36 | 0.992 | Xe 52% |
| 35 | 1.80 to 2.09 | 2.22 | 0.39 | 0.992 | Xe 50% |
| 36 | 1.82 to 2.12 | 2.23 | 0.41 | 0.992 | Xe 47% |
| 37 | 1.85 to 2.19 | 2.37 | 0.28 | 0.991 | Xe 46% |
| 38 | 1.89 to 2.30 | 2.49 | 0.32 | 0.991 | Xe 55% |
| 39 | 1.92 to 2.31 | 2.55 | 0.35 | 0.991 | Xe 57% |
| 40 | 1.97 to 2.40 | 2.58 | 0.36 | 0.990 | Xe 59% |
| 41 | 2.00 to 2.41 | 2.63 | 0.28 | 0.990 | Xe 59% |
| 42 | 2.02 to 2.44 | 2.72 | 0.26 | 0.990 | Xe 61% |
| 43 | 2.05 to 2.46 | 2.69 | 0.28 | 0.990 | Xe 58% |
| 44 | 2.12 to 2.47 | 2.67 | 0.33 | 0.989 | Xe 57% |
| 45 | 2.14 to 2.48 | 2.67 | 0.31 | 0.989 | Xe 56% |
| 46 | 2.19 to 2.49 | 2.67 | 0.33 | 0.989 | Xe 56% |
| 47 | 2.22 to 2.51 | 2.75 | 0.35 | 0.989 | Xe 57% |
| 48 | 2.24 to 2.51 | 2.65 | 0.33 | 0.989 | Xe 48% |
| 49 | 2.26 to 2.53 | 2.66 | 0.38 | 0.988 | Xe 49% |
| 50 | 2.29 to 2.53 | 2.62 | 0.30 | 0.988 | Xe 47% |
| 51 | 2.32 to 2.56 | 2.46 | 0.34 | 0.987 | Xe 38% |
| 52 | 2.35 to 2.76 | 2.22 | 0.38 | 0.987 | Hg 43% |
| 53 | 2.48 to 2.83 | 2.06 | 0.29 | 0.986 | Hg 50% |
| 54 | 2.54 to 2.89 | 2.19 | 0.29 | 0.985 | F 48% |
| 55 | 2.57 to 3.11 | 2.03 | 0.35 | 0.984 | F 57% |
| 56 | 2.65 to 3.20 | 2.07 | 0.29 | 0.983 | F 64% |
| 57 | 2.66 to 3.31 | 1.97 | 0.29 | 0.983 | F 63% |
| 58 | 2.70 to 3.38 | 1.81 | 0.28 | 0.982 | F 62% |
| 59 | 2.73 to 3.42 | 2.03 | 0.36 | 0.981 | F 75% |
| 60 | 2.80 to 3.45 | 1.97 | 0.29 | 0.981 | F 79% |
| 61 | 2.81 to 3.47 | 1.92 | 0.34 | 0.980 | F 82% |
| 62 | 2.89 to 3.49 | 1.88 | 0.34 | 0.979 | F 84% |
| 63 | 2.95 to 3.51 | 1.87 | 0.31 | 0.979 | F 85% |
| 64 | 2.95 to 3.53 | 1.79 | 0.36 | 0.978 | F 87% |
| 65 | 3.06 to 3.54 | 1.75 | 0.36 | 0.978 | F 87% |
| 66 | 3.08 to 3.54 | 1.74 | 0.28 | 0.977 | F 88% |
| 67 | 3.13 to 3.57 | 1.71 | 0.27 | 0.976 | F 88% |
| 68 | 3.16 to 3.63 | 1.68 | 0.24 | 0.976 | F 88% |
| 69 | 3.23 to 3.64 | 1.55 | 0.29 | 0.975 | F 90% |
| 70 | 3.24 to 3.66 | 1.56 | 0.25 | 0.975 | F 90% |
| 71 | 3.30 to 3.78 | 1.66 | 0.38 | 0.973 | F 93% |
| 72 | 3.52 to 3.80 | 1.53 | 0.18 | 0.972 | F 93% |
| 73 | 3.55 to 3.82 | 1.53 | 0.19 | 0.972 | F 93% |
| 74 | 3.61 to 3.83 | 1.49 | 0.17 | 0.971 | F 94% |
| 75 | 3.63 to 3.86 | 1.48 | 0.21 | 0.971 | F 94% |
| 76 | 3.65 to 3.89 | 1.46 | 0.17 | 0.970 | F 94% |
| 77 | 3.71 to 3.94 | 1.44 | 0.12 | 0.969 | F 94% |
| 78 | 3.73 to 4.00 | 1.45 | 0.14 | 0.969 | F 94% |
| 79 | 3.78 to 4.08 | 1.42 | 0.22 | 0.968 | F 95% |
| 80 | 3.79 to 4.08 | 1.39 | 0.19 | 0.967 | F 95% |
| 81 | 3.92 to 4.17 | 1.30 | 0.35 | 0.966 | F 96% |
| 82 | 3.98 to 4.25 | 1.31 | 0.38 | 0.965 | F 96% |
| 83 | 4.06 to 4.40 | 1.12 | 0.50 | 0.963 | F 93% |
| 84 | 4.11 to 4.51 | 1.33 | 0.51 | 0.961 | F 94% |
| 85 | 4.20 to 4.78 | 1.18 | 0.32 | 0.957 | F 91% |
| 86 | 4.25 to 4.80 | 1.27 | 0.25 | 0.956 | F 92% |
| 87 | 4.45 to 4.99 | 1.09 | 0.25 | 0.953 | F 92% |
| 88 | 4.65 to 5.08 | 1.17 | 0.25 | 0.951 | F 91% |
| 89 | 4.84 to 5.56 | 1.06 | 0.21 | 0.949 | F 92% |
| 90 | 4.87 to 5.69 | 0.72 | 0.25 | 0.946 | F 92% |
| 91 | 4.99 to 5.72 | 0.65 | 0.33 | 0.941 | F 93% |
| 92 | 5.04 to 5.84 | 0.71 | 0.32 | 0.937 | F 93% |
| 93 | 5.15 to 6.06 | 0.63 | 0.46 | 0.932 | F 95% |
| 94 | 5.29 to 6.36 | 0.76 | 0.38 | 0.927 | F 97% |
| 95 | 5.67 to 6.49 | 0.76 | 0.25 | 0.922 | F 95% |
| 96 | 5.90 to 6.61 | 0.51 | 0.28 | 0.918 | F 88% |
| 97 | 6.24 to 6.68 | 0.47 | 0.22 | 0.916 | F 85% |
| 98 | 6.25 to 6.78 | 0.47 | 0.23 | 0.915 | F 84% |
| 99 | 6.37 to 6.87 | 0.44 | 0.19 | 0.913 | F 84% |
| 100 | 6.38 to 6.87 | 0.51 | 0.23 | 0.912 | F 86% |
| 101 | 6.47 to 6.88 | 0.49 | 0.20 | 0.910 | F 86% |
| 102 | 6.53 to 6.88 | 0.48 | 0.18 | 0.909 | F 86% |
| 103 | 6.59 to 6.93 | 0.45 | 0.17 | 0.908 | F 85% |
| 104 | 6.61 to 6.95 | 0.43 | 0.18 | 0.907 | F 86% |
| 105 | 6.65 to 6.97 | 0.41 | 0.16 | 0.906 | F 85% |
| 106 | 6.75 to 6.99 | 0.43 | 0.15 | 0.905 | F 86% |
| 107 | 6.77 to 7.00 | 0.46 | 0.21 | 0.904 | F 86% |
| 108 | 6.80 to 7.02 | 0.44 | 0.16 | 0.903 | F 86% |
| 109 | 6.81 to 7.16 | 0.47 | 0.25 | 0.902 | F 86% |
| 110 | 6.84 to 7.16 | 0.48 | 0.20 | 0.901 | F 87% |
| 111 | 6.98 to 7.31 | 0.61 | 0.31 | 0.899 | F 89% |
| 112 | 6.99 to 7.34 | 0.51 | 0.25 | 0.898 | F 88% |
| 113 | 7.06 to 7.34 | 0.52 | 0.18 | 0.897 | F 88% |
| 114 | 7.06 to 7.39 | 0.57 | 0.27 | 0.897 | F 89% |
| 115 | 7.12 to 7.49 | 0.49 | 0.20 | 0.895 | F 88% |
| 116 | 7.15 to 7.49 | 0.45 | 0.14 | 0.894 | F 87% |
| 117 | 7.20 to 7.61 | 0.42 | 0.09 | 0.892 | F 87% |
| 118 | 7.23 to 7.61 | 0.46 | 0.16 | 0.891 | F 87% |
| 119 | 7.25 to 7.70 | 0.44 | 0.14 | 0.890 | F 87% |
| 120 | 7.28 to 7.71 | 0.46 | 0.17 | 0.889 | F 88% |
| 121 | 7.31 to 7.77 | 0.53 | 0.25 | 0.888 | F 89% |
| 122 | 7.32 to 7.78 | 0.51 | 0.23 | 0.887 | F 89% |
| 123 | 7.34 to 7.85 | 0.81 | 0.42 | 0.886 | F 93% |
| 124 | 7.48 to 7.88 | 1.02 | 0.20 | 0.882 | F 96% |
| 125 | 7.76 to 8.22 | 0.74 | 0.07 | 0.875 | F 92% |
| 126 | 7.76 to 8.32 | 0.88 | 0.22 | 0.874 | F 93% |
| 127 | 9.40 to 12.56 | −1.32 | 0.39 | 0.776 | F 99% |
| 128 | 10.01 to 12.82 | −1.15 | 0.27 | 0.757 | F 98% |
| 129 | 10.93 to 12.96 | −0.99 | 0.18 | 0.741 | F 97% |
| 130 | 11.75 to 13.14 | −0.91 | 0.14 | 0.723 | F 96% |
| 131 | 12.86 to 13.41 | −0.95 | 0.18 | 0.701 | F 93% |
| 132 | 12.90 to 13.60 | −0.73 | 0.12 | 0.692 | F 95% |
| 133 | 13.44 to 13.91 | −1.04 | 0.30 | 0.680 | F 88% |
| 134 | 13.80 to 14.39 | −0.89 | 0.19 | 0.667 | F 87% |
| 135 | 13.92 to 14.57 | −0.84 | 0.22 | 0.661 | F 87% |
| 136 | 14.09 to 15.06 | −0.63 | 0.32 | 0.654 | F 85% |
| 137 | 14.47 to 15.10 | −0.23 | 0.25 | 0.644 | F 82% |
| 138 | 14.52 to 15.11 | −0.16 | 0.21 | 0.640 | F 83% |
| 139 | 14.68 to 15.12 | −0.01 | 0.14 | 0.635 | F 86% |
| 140 | 14.71 to 15.13 | 0.05 | 0.12 | 0.632 | F 88% |
| 141 | 14.79 to 15.14 | 0.10 | 0.09 | 0.631 | F 89% |
| 142 | 14.82 to 15.15 | 0.10 | 0.09 | 0.630 | F 89% |
| 143 | 14.96 to 15.22 | 0.11 | 0.08 | 0.628 | F 91% |
| 144 | 14.98 to 15.27 | 0.13 | 0.07 | 0.628 | F 92% |
| 145 | 15.10 to 15.33 | 0.15 | 0.05 | 0.626 | F 95% |
| 146 | 15.10 to 15.41 | 0.14 | 0.06 | 0.626 | F 95% |
| 147 | 15.14 to 15.53 | 0.14 | 0.07 | 0.624 | F 96% |
| 148 | 15.15 to 15.57 | 0.13 | 0.09 | 0.624 | F 96% |
| 149 | 15.16 to 15.78 | 0.12 | 0.08 | 0.623 | F 94% |
| 150 | 15.16 to 15.92 | 0.11 | 0.11 | 0.622 | F 93% |
| 151 | 15.18 to 16.08 | 0.14 | 0.10 | 0.619 | F 92% |
| 152 | 15.19 to 16.16 | 0.08 | 0.13 | 0.618 | F 89% |
| 153 | 15.23 to 16.33 | 0.11 | 0.08 | 0.615 | F 87% |
| 154 | 15.25 to 16.53 | 0.17 | 0.09 | 0.614 | F 92% |
| 155 | 15.26 to 16.76 | 0.15 | 0.07 | 0.611 | F 88% |
| 156 | 15.27 to 16.91 | 0.14 | 0.05 | 0.610 | F 85% |
| 157 | 15.31 to 17.00 | 0.14 | 0.05 | 0.607 | F 84% |
| 158 | 15.31 to 17.04 | 0.14 | 0.03 | 0.606 | F 82% |
| 159 | 15.38 to 17.24 | 0.15 | 0.06 | 0.603 | F 84% |
| 160 | 15.39 to 17.31 | 0.16 | 0.05 | 0.603 | F 83% |
| 161 | 15.69 to 17.56 | −0.19 | 0.14 | 0.593 | F 85% |
| 162 | 15.70 to 17.83 | −0.15 | 0.12 | 0.592 | F 85% |

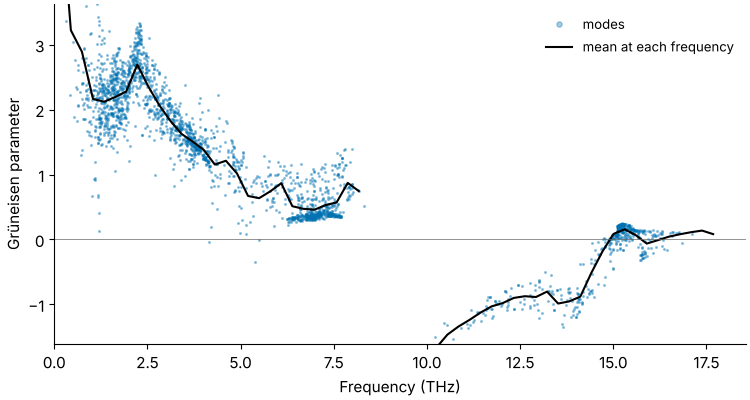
The volume Grüneisen parameters of 2,500 modes of S2 picked at random from the mesh, of which 13 lie outside the plot. A positive one softens as the crystal swells. Modes with a negative one hold 7.5% of the heat capacity at 300 K.

#### Expansion to first order

Warming at a fixed cell builds up a thermal pressure, positive in compression, whose slope with temperature is Σ c·γᵢ/V over the modes, where c is a mode's heat capacity. Letting the cell yield turns that into α = S·Σ c·γ/V. At 300 K, Cv = 2.6706 k per atom and V = 18.324 Å³ per atom, so Cv/V = 2.0122 MPa/K.

| Direction | γ, weighted by heat capacity | Thermal pressure's slope (MPa/K) | α (10⁻⁶/K) |
| --- | --- | --- | --- |
| xx | 1.521 | 3.061 | 68.68 |
| yy | 1.414 | 2.846 | 79.18 |
| zz | 1.061 | 2.135 | 9.07 |
| yz | 0.000 | 0.000 | 0.00 |
| xz | 0.016 | 0.033 | −12.02 |
| xy | 0.000 | 0.000 | 0.00 |

The first three add up to a volume coefficient of 156.9×10⁻⁶/K, and the shears are engineering strains. The tensor's principal values are 8.5, 69.3, 79.2×10⁻⁶/K. Zero-point motion alone swells the static cell by 0.87% in volume. The heat capacity at constant pressure adds T·V·α·C·α, which is 0.1810 k per atom at 300 K.

| T (K) | γ = αBV/Cv | α along a (10⁻⁶/K) | along b | along c | α volume | Volume over the static one (%) | Cp (J/(K mol of atoms)) |
| --- | --- | --- | --- | --- | --- | --- | --- |
| 30 | 2.268 | 31.16 | 21.88 | 7.22 | 60.14 | 0.940 | 5.267 |
| 40 | 2.219 | 39.84 | 34.19 | 8.66 | 82.52 | 1.012 | 7.412 |
| 50 | 2.158 | 46.19 | 44.27 | 9.09 | 99.35 | 1.103 | 9.208 |
| 75 | 2.000 | 55.89 | 61.02 | 8.87 | 125.52 | 1.388 | 12.656 |
| 100 | 1.866 | 60.94 | 69.94 | 8.50 | 139.09 | 1.721 | 15.142 |
| 125 | 1.755 | 63.80 | 74.58 | 8.37 | 146.45 | 2.078 | 17.059 |
| 150 | 1.663 | 65.52 | 76.97 | 8.42 | 150.60 | 2.450 | 18.606 |
| 200 | 1.532 | 67.34 | 78.77 | 8.74 | 154.55 | 3.215 | 20.930 |
| 250 | 1.450 | 68.21 | 79.17 | 9.09 | 156.17 | 3.992 | 22.545 |
| 300 | 1.398 | 68.68 | 79.18 | 9.37 | 156.93 | 4.775 | 23.709 |
| 350 | 1.364 | 68.96 | 79.09 | 9.58 | 157.34 | 5.561 | 24.588 |

Under 30 K the mesh is too coarse for the few modes that count. By 400 K the strain from warming has passed 1.7% in the mean or 3% in one direction, and a theory of first order gives no value.

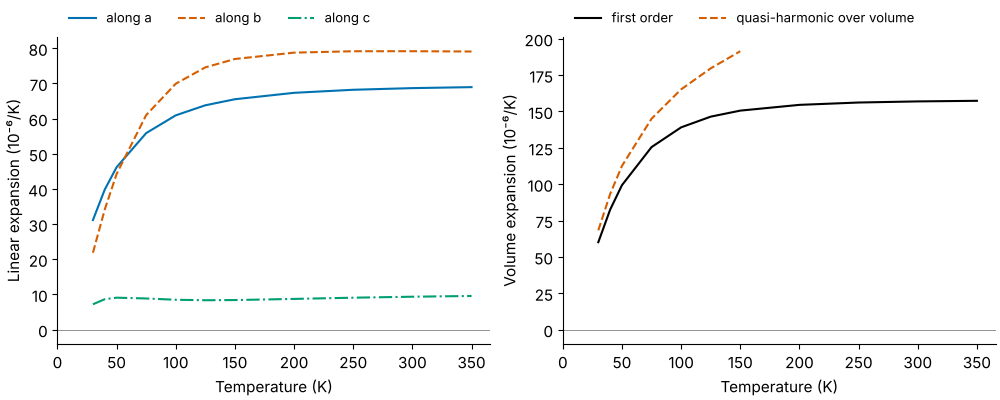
The coefficients of thermal expansion of S2, along the conventional cell's axes to first order (left) and of its volume (right). The first-order curves end before the strain from warming passes 1.7% in the mean or 3% in one direction. The quasi-harmonic curve ends where its least free energy leaves the volumes in the fit, or at 1,000 K.

#### The quasi-harmonic approximation over volume

At each of these volumes the cell's shape and the atoms were relaxed in the static potential, and the phonons were calculated again. Energies are in meV per atom, the static one being measured from the static minimum.

| Change (%) | Volume (Å³/atom) | Static energy | Static pressure (GPa) | Lowest mode (THz) | Mean (THz) | Phonons' free energy at 0 K | 300 K | 600 K | 900 K | In the fit |
| --- | --- | --- | --- | --- | --- | --- | --- | --- | --- | --- |
| −3.5 | 17.683 | 1.34 | 0.688 | 0.33i | 6.301 | 39.09 | −19.11 | −153.25 | −326.36 | yes |
| −2.0 | 17.958 | 0.43 | 0.380 | 0.28i | 6.260 | 38.83 | −20.49 | −155.99 | −330.46 | yes |
| −1.0 | 18.141 | 0.10 | 0.185 | 0.27i | 6.231 | 38.65 | −21.45 | −157.91 | −333.35 | yes |
| 0.0 | 18.324 | 0.00 | 0.000 | 0.28i | 6.202 | 38.47 | −22.42 | −159.84 | −336.23 | yes |
| 1.0 | 18.507 | 0.10 | −0.173 | 0.28i | 6.173 | 38.29 | −23.40 | −161.78 | −339.15 | yes |
| 2.0 | 18.690 | 0.39 | −0.334 | 0.29i | 6.145 | 38.12 | −24.38 | −163.74 | −342.08 | yes |
| 3.5 | 18.965 | 1.16 | −0.554 | 0.46i | 6.101 | 37.85 | −25.90 | −166.71 | −346.48 | yes |
| 5.0 | 19.240 | 2.28 | −0.747 | 0.48i | 6.063 | 37.61 | −27.29 | −169.48 | −350.63 | no |
| 7.0 | 19.607 | 4.25 | −0.978 | 0.65i | 6.012 | 37.30 | −29.16 | −173.15 | −356.07 | no |
| 9.5 | 20.065 | 7.36 | −1.195 | 1.34i | 5.934 | 36.84 | −31.20 | −176.58 | −360.67 | no |

Modes that are imaginary or under 0.1 THz are left out of the sums, and take their entropy with them. So the fit uses the longest run of volumes round the static one in which a real lowest mode keeps a third of its frequency, the share that is left out changes by under 0.05%, the cell relaxed, and the results lie on smooth curves.

The static energy is fitted by a third-order Birch–Murnaghan curve, which gives the calculated pressures within 0.01 GPa, and the phonons' free energy by a parabola, which misses it at 300 K by at most 0.016 meV per atom. Their sum F is least at the equilibrium volume. There B = V·∂²F/∂V², α = (∂s/∂V)/B with s the entropy, and Cp = Cv + T·V·B·α².

| T (K) | Volume (Å³/atom) | B (GPa) | α volume (10⁻⁶/K) | The same to first order | Cp (J/(K mol of atoms)) |
| --- | --- | --- | --- | --- | --- |
| 0 | 18.4895 | 16.9 | 0.0 | 0.0 | 0.000 |
| 50 | 18.5379 | 16.4 | 112.6 | 99.4 | 9.388 |
| 75 | 18.5985 | 16.0 | 145.0 | 125.5 | 12.856 |
| 100 | 18.6710 | 15.5 | 165.2 | 139.1 | 15.363 |
| 125 | 18.7518 | 15.0 | 179.7 | 146.5 | 17.313 |
| 150 | 18.8390 | 14.5 | 191.4 | 150.6 | 18.912 |

By 200 K the least free energy has left the volumes in the fit, and no value is given.

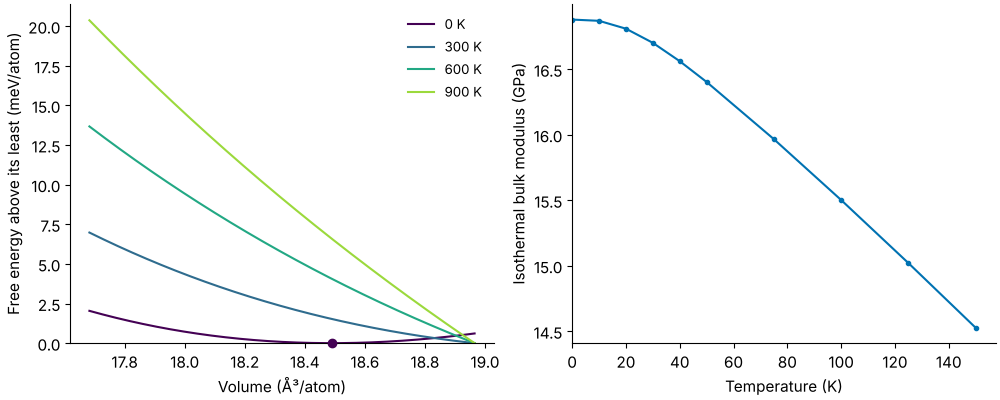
The fitted quasi-harmonic free energy of S2 against volume, each curve measured from its own lowest value, with a dot on each minimum that lies inside the range (left). The bulk modulus is the curvature at the minimum (right).

#### Error bars

The first-order calculation was repeated with a supercell of 1728 atoms, a mesh of 12×12×2 and strains of ±1.0%. Its lowest mode is 0.69i THz. At 300 K the two runs give the following.

| Run | α along a (10⁻⁶/K) | along b | along c | α volume | γ = αBV/Cv | Static B (GPa) | Cp (J/(K mol of atoms)) | Entropy (J/(K mol of atoms)) |
| --- | --- | --- | --- | --- | --- | --- | --- | --- |
| Main | 68.68 | 79.18 | 9.37 | 156.93 | 1.40 | 17.93 | 23.71 | 35.29 |
| Repeated | 69.81 | 78.93 | 9.66 | 158.12 | 1.41 | 17.91 | 23.72 | 35.28 |

The route over volume ends at 150 K, so the two theories' difference there is carried to 300 K in proportion to the temperature.

| Value | Source | Arithmetic | Change |
| --- | --- | --- | --- |
| Volume expansion, first order (10⁻⁶/K) | supercell, mesh and strain | 158.12 − 156.93 | 1.19 |
| Volume expansion, first order (10⁻⁶/K) | the two theories | (191.44 − 150.60) × 300/150 | 81.68 |
| Grüneisen parameter, αBV/Cv | supercell, mesh and strain | 1.41 − 1.40 | 0.01 |
| Grüneisen parameter, αBV/Cv | the two theories | 81.68 × 0.0089, which is BV/Cv in 10⁶ K | 0.73 |
| Cp (J/(K mol of atoms)) | supercell, mesh and strain | 23.72 − 23.71 | 0.01 |
| Cp (J/(K mol of atoms)) | the expansion's bar | 2 × 81.69/156.93 × 1.50, which is Cp − Cv | 1.56 |
| Vibrational entropy (J/(K mol of atoms)) | supercell, mesh and strain | 35.28 − 35.29 | −0.01 |
| Static bulk modulus (GPa) | supercell, mesh and strain | 17.91 − 17.93 | −0.02 |

A value's bar is the root of the sum of the squares of its changes, and at least one in the last place that is printed.

### The polymorph's values

| At 300 K | Value | Error bar | The bar covers |
| --- | --- | --- | --- |
| Volume expansion, first order (10⁻⁶/K) | 156.9 | ±81.7 | supercell, mesh and strain; the two theories |
| Grüneisen parameter, αBV/Cv | 1.40 | ±0.73 | supercell, mesh and strain; the two theories |
| Cp (J/(K mol of atoms)) | 23.71 | ±1.56 | supercell, mesh and strain; the expansion's bar |
| Vibrational entropy (J/(K mol of atoms)) | 35.29 | ±0.01 | supercell, mesh and strain |
| Static bulk modulus (GPa) | 17.9 | ±0.1 | supercell, mesh and strain |
| Cp (J/(g K)) | 0.370 | ±0.024 | supercell, mesh and strain; the expansion's bar |
| Debye temperature of the hot limit, from the mean square frequency (K) | 493 | not calculated | nothing |

The linear expansion of S2 at 300 K, to first order and in 10⁻⁶/K, is:

| Run | Along a | Along b | Along c | Least principal value | Middle | Greatest |
| --- | --- | --- | --- | --- | --- | --- |
| Main | 68.7 | 79.2 | 9.4 | 8.5 | 69.3 | 79.2 |
| Repeated with other settings | 69.8 | 78.9 | 9.7 | 8.9 | 70.3 | 78.9 |

As a test, six supercells were drawn from the harmonic phonons' own distribution of displacements, with zero-point motion. This is the rms force that the harmonic constants miss in them, as a share of the whole, at the first of 100, 300 and 600 K where it passes 40%. The test's supercell is smaller than the phonons', and has harmonic constants of its own. A large share need not shift an element's mean frequency much.

| T (K) | All atoms of S2 | F | Xe | Hg |
| --- | --- | --- | --- | --- |
| 300 | 35% | 37% | 22% | 47% |
| 600 | 49% | 53% | 34% | 56% |

No bar covers anharmonicity beyond the quasi-harmonic level or the functional's error. With the force constants interpolated between the supercell's own wave vectors, S2 has imaginary modes down to 0.29i THz, which are left out of any sum that meets them. At q = (0, −1/13, −3/13) in the conventional cell's reciprocal axes, interpolation gives 0.25i THz, and a supercell that holds that wave vector gives 0.27 THz. So that mode is an artefact of the interpolation. In S2 49% of the rms force at 600 K isn't harmonic, so its values at that temperature and above are rough. For Hg in S2 47% of the rms force isn't harmonic at 300 K, so that element's motion is rough from there. No separate long-range electric term is added to the phonons, so the splitting of longitudinal from transverse optical modes is missing at Γ and rough near it. Values above room temperature assume that the phase survives.

## Thermal conductivity of the lattice of polymorph S2

The phonons here are calculated in the learned interatomic potential that was used for the structure search.

Phonons carry heat in two ways. Each mode travels as a particle until it is scattered, which gives κ = Σ c·v·v·τ/V from its heat capacity c, group velocity v and lifetime τ. Where branches lie closer together than their widths, heat also passes between them like a wave. That second part, the coherence, comes from the terms of the Green–Kubo formula that join two different branches at one wave vector, each weighted by a Lorentzian of their difference in frequency with the sum of their widths. It is negligible in simple crystals, but its share grows with temperature, and it can dominate in large or soft cells. Both need the modes' widths, and so the cubic part of the energy.

### Polymorph S2

The structure (54 atoms in the primitive cell) is at rest in the potential, and its harmonic constants come from a supercell of 3564 atoms.

#### How anharmonic it is

Six supercells were drawn at each temperature from the harmonic phonons' own distribution of displacements, with zero-point motion and without modes under 0.3 THz. The measure is the rms of the force that the harmonic constants miss, over the rms of the whole force. The test's supercell is smaller than the phonons', and has harmonic constants of its own. Perturbation theory is taken here to be rough where that passes 0.4.

| T (K) | All atoms | F | Xe | Hg |
| --- | --- | --- | --- | --- |
| 100 | 0.197 | 0.208 | 0.165 | 0.227 |
| 300 | 0.349 | 0.372 | 0.223 | 0.466 |
| 600 | 0.489 | 0.531 | 0.336 | 0.562 |

#### Third-order force constants

Each atom of the primitive cell was moved by ±0.03 Å along each axis, together with each atom within 5.99 Å of it, in a supercell of 594 atoms. That took 89,352 supercells. From the force F on a third atom, Φ = −[F(+,+) − F(+,−) − F(−,+) + F(−,−)]/(4h²), where h is the step. The constants were kept for the 59,148 ordered sets of three atoms, the first in the primitive cell, that all lie within that range of one another. They should not depend on the order of the three, and averaging over the orders changed them by 0.57%. They should also sum to zero over any one atom, since moving the whole crystal costs nothing. The cut-off breaks that rule slightly, and restoring it changed them by 0.64%.

#### Widths

A mode decays into two others, or merges with one, at a rate given by the golden rule, and its width is that rate over 2π. The sum runs over a mesh of 126 wave vectors, of which 44 are distinct, with tetrahedra for the conservation of energy. Natural isotopes add a width that doesn't depend on temperature. Widths here are full widths in THz, and a lifetime is τ = 1/(2π × width). These are the optical modes at Γ. The rule fails for a mode that is wider than its frequency, and overstates the isotopes' width in a flat branch. No separate long-range electric term is added to the phonons, so the splitting of longitudinal from transverse optical modes is missing at Γ and rough near it.

| Mode | THz | Width at 100 K | 300 K | 600 K | From isotopes | Lifetime at 300 K (ps) |
| --- | --- | --- | --- | --- | --- | --- |
| 4 | 0.21 | 0.0022 | 0.0069 | 0.0138 | 0.0000 | 23.2 |
| 5 | 0.25 | 0.0030 | 0.0097 | 0.0195 | 0.0000 | 16.4 |
| 6 | 0.26 | 0.0019 | 0.0060 | 0.0121 | 0.0000 | 26.5 |
| 7 | 0.29 | 0.0028 | 0.0090 | 0.0182 | 0.0000 | 17.6 |
| 8 | 0.46 | 0.0053 | 0.0175 | 0.0355 | 0.0000 | 9.08 |
| 9 | 0.48 | 0.0078 | 0.0249 | 0.0502 | 0.0000 | 6.39 |
| 10 | 0.51 | 0.0030 | 0.0099 | 0.0201 | 0.0000 | 16.0 |
| 11 | 0.52 | 0.0076 | 0.0246 | 0.0496 | 0.0000 | 6.47 |
| 12 | 0.55 | 0.0078 | 0.0249 | 0.0501 | 0.0000 | 6.39 |
| 13 | 0.58 | 0.0032 | 0.0105 | 0.0212 | 0.0000 | 15.1 |
| 14 | 0.68 | 0.0108 | 0.0350 | 0.0706 | 0.0000 | 4.55 |
| 15 | 0.79 | 0.0136 | 0.0443 | 0.0894 | 0.0000 | 3.59 |
| 16 | 0.80 | 0.0159 | 0.0513 | 0.1034 | 0.0000 | 3.10 |
| 17 | 0.84 | 0.0131 | 0.0427 | 0.0861 | 0.0000 | 3.73 |
| 18 | 0.99 | 0.0141 | 0.0460 | 0.0928 | 0.0000 | 3.46 |
| 19 | 0.99 | 0.0128 | 0.0430 | 0.0873 | 0.0000 | 3.70 |
| 20 | 1.06 | 0.0181 | 0.0590 | 0.1191 | 0.0001 | 2.69 |
| 21 | 1.06 | 0.0060 | 0.0200 | 0.0406 | 0.0000 | 7.92 |
| 22 | 1.08 | 0.0089 | 0.0291 | 0.0588 | 0.0001 | 5.45 |
| 23 | 1.14 | 0.0166 | 0.0544 | 0.1097 | 0.0001 | 2.92 |
| 24 | 1.21 | 0.0182 | 0.0591 | 0.1194 | 0.0001 | 2.68 |
| 25 | 1.31 | 0.0178 | 0.0594 | 0.1205 | 0.0002 | 2.67 |
| 26 | 1.36 | 0.0210 | 0.0705 | 0.1427 | 0.0002 | 2.25 |
| 27 | 1.39 | 0.0198 | 0.0652 | 0.1316 | 0.0003 | 2.43 |
| 28 | 1.43 | 0.0151 | 0.0498 | 0.1007 | 0.0003 | 3.17 |
| 29 | 1.44 | 0.0164 | 0.0553 | 0.1123 | 0.0002 | 2.87 |
| 30 | 1.57 | 0.0154 | 0.0509 | 0.1030 | 0.0003 | 3.11 |
| 31 | 1.60 | 0.0167 | 0.0543 | 0.1095 | 0.0003 | 2.92 |
| 32 | 1.62 | 0.0245 | 0.0816 | 0.1648 | 0.0004 | 1.94 |
| 33 | 1.65 | 0.0242 | 0.0791 | 0.1599 | 0.0003 | 2.00 |
| 34 | 1.67 | 0.0294 | 0.0999 | 0.2025 | 0.0003 | 1.59 |
| 35 | 1.79 | 0.0223 | 0.0740 | 0.1500 | 0.0004 | 2.14 |
| 36 | 1.83 | 0.0297 | 0.0989 | 0.1999 | 0.0004 | 1.60 |
| 37 | 1.86 | 0.0269 | 0.0882 | 0.1781 | 0.0005 | 1.79 |
| 38 | 1.89 | 0.0284 | 0.0988 | 0.2009 | 0.0005 | 1.60 |
| 39 | 1.92 | 0.0271 | 0.0892 | 0.1805 | 0.0004 | 1.78 |
| 40 | 1.98 | 0.0279 | 0.0918 | 0.1855 | 0.0003 | 1.73 |
| 41 | 2.00 | 0.0264 | 0.0877 | 0.1773 | 0.0004 | 1.81 |
| 42 | 2.01 | 0.0305 | 0.1007 | 0.2038 | 0.0003 | 1.58 |
| 43 | 2.05 | 0.0326 | 0.1080 | 0.2189 | 0.0003 | 1.47 |
| 44 | 2.14 | 0.0292 | 0.0944 | 0.1903 | 0.0008 | 1.67 |
| 45 | 2.16 | 0.0416 | 0.1328 | 0.2673 | 0.0007 | 1.19 |
| 46 | 2.20 | 0.0307 | 0.0992 | 0.2000 | 0.0010 | 1.59 |
| 47 | 2.22 | 0.0633 | 0.2055 | 0.4148 | 0.0002 | 0.774 |
| 48 | 2.30 | 0.0383 | 0.1220 | 0.2457 | 0.0012 | 1.29 |
| 49 | 2.42 | 0.0569 | 0.1805 | 0.3632 | 0.0004 | 0.880 |
| 50 | 2.46 | 0.0345 | 0.1091 | 0.2193 | 0.0002 | 1.46 |
| 51 | 2.53 | 0.0593 | 0.1893 | 0.3812 | 0.0002 | 0.840 |
| 52 | 2.57 | 0.0512 | 0.1589 | 0.3190 | 0.0001 | 1.00 |
| 53 | 2.63 | 0.0469 | 0.1474 | 0.2963 | 0.0002 | 1.08 |
| 54 | 2.66 | 0.0446 | 0.1355 | 0.2714 | 0.0001 | 1.17 |
| 55 | 2.71 | 0.0413 | 0.1221 | 0.2438 | 0.0002 | 1.30 |
| 56 | 2.72 | 0.0105 | 0.0318 | 0.0637 | 0.0000 | 5.00 |
| 57 | 2.74 | 0.0464 | 0.1445 | 0.2904 | 0.0001 | 1.10 |
| 58 | 2.85 | 0.0856 | 0.2726 | 0.5494 | 0.0002 | 0.583 |
| 59 | 2.86 | 0.0250 | 0.0753 | 0.1506 | 0.0000 | 2.11 |
| 60 | 2.88 | 0.0638 | 0.1990 | 0.4000 | 0.0001 | 0.799 |
| 61 | 2.96 | 0.0973 | 0.3111 | 0.6272 | 0.0001 | 0.511 |
| 62 | 3.02 | 0.0571 | 0.1712 | 0.3427 | 0.0000 | 0.929 |
| 63 | 3.03 | 0.1108 | 0.3614 | 0.7307 | 0.0001 | 0.440 |
| 64 | 3.11 | 0.1723 | 0.5347 | 1.0743 | 0.0000 | 0.298 |
| 65 | 3.18 | 0.0866 | 0.2626 | 0.5264 | 0.0001 | 0.606 |
| 66 | 3.21 | 0.1859 | 0.5795 | 1.1650 | 0.0000 | 0.275 |
| 67 | 3.27 | 0.1418 | 0.4341 | 0.8710 | 0.0000 | 0.367 |
| 68 | 3.33 | 0.0808 | 0.2519 | 0.5065 | 0.0000 | 0.632 |
| 69 | 3.41 | 0.1224 | 0.3745 | 0.7513 | 0.0000 | 0.425 |
| 70 | 3.47 | 0.0930 | 0.2878 | 0.5782 | 0.0000 | 0.553 |
| 71 | 3.53 | 0.2160 | 0.6714 | 1.3493 | 0.0000 | 0.237 |
| 72 | 3.56 | 0.1150 | 0.3593 | 0.7227 | 0.0000 | 0.443 |
| 73 | 3.57 | 0.2375 | 0.7320 | 1.4698 | 0.0000 | 0.217 |
| 74 | 3.60 | 0.2071 | 0.7089 | 1.4405 | 0.0000 | 0.225 |
| 75 | 3.63 | 0.1174 | 0.3647 | 0.7331 | 0.0000 | 0.436 |
| 76 | 3.67 | 0.1112 | 0.3436 | 0.6904 | 0.0000 | 0.463 |
| 77 | 3.75 | 0.1129 | 0.3497 | 0.7029 | 0.0000 | 0.455 |
| 78 | 3.76 | 0.1291 | 0.3979 | 0.7995 | 0.0000 | 0.400 |
| 79 | 3.76 | 0.1983 | 0.6822 | 1.3880 | 0.0000 | 0.233 |
| 80 | 3.92 | 0.1592 | 0.4835 | 0.9697 | 0.0000 | 0.329 |
| 81 | 4.05 | 0.2874 | 0.8898 | 1.7880 | 0.0000 | 0.179 |
| 82 | 4.07 | 0.1644 | 0.4983 | 0.9994 | 0.0000 | 0.319 |
| 83 | 4.16 | 0.1340 | 0.4162 | 0.8365 | 0.0000 | 0.382 |
| 84 | 4.17 | 0.1362 | 0.4236 | 0.8513 | 0.0000 | 0.376 |
| 85 | 4.18 | 0.1604 | 0.4875 | 0.9781 | 0.0000 | 0.326 |
| 86 | 4.20 | 0.2083 | 0.6663 | 1.3443 | 0.0000 | 0.239 |
| 87 | 4.41 | 0.1712 | 0.5464 | 1.1025 | 0.0000 | 0.291 |
| 88 | 4.49 | 0.1787 | 0.5716 | 1.1531 | 0.0000 | 0.278 |
| 89 | 5.00 | 0.1994 | 0.5858 | 1.1709 | 0.0002 | 0.272 |
| 90 | 5.00 | 0.1973 | 0.5795 | 1.1582 | 0.0002 | 0.275 |
| 91 | 5.26 | 0.2255 | 0.6729 | 1.3495 | 0.0000 | 0.237 |
| 92 | 5.49 | 0.2176 | 0.6841 | 1.3843 | 0.0000 | 0.233 |
| 93 | 5.75 | 0.2789 | 0.8093 | 1.6178 | 0.0000 | 0.197 |
| 94 | 6.16 | 0.2102 | 0.6009 | 1.2005 | 0.0000 | 0.265 |
| 95 | 6.22 | 0.2504 | 0.7175 | 1.4329 | 0.0000 | 0.222 |
| 96 | 6.26 | 0.0081 | 0.0229 | 0.0455 | 0.0001 | 6.92 |
| 97 | 6.31 | 0.0192 | 0.0522 | 0.1034 | 0.0002 | 3.04 |
| 98 | 6.31 | 0.0175 | 0.0488 | 0.0970 | 0.0002 | 3.25 |
| 99 | 6.34 | 0.1985 | 0.5755 | 1.1518 | 0.0000 | 0.277 |
| 100 | 6.41 | 0.0264 | 0.0726 | 0.1440 | 0.0003 | 2.19 |
| 101 | 6.41 | 0.0262 | 0.0709 | 0.1405 | 0.0003 | 2.23 |
| 102 | 6.52 | 0.0365 | 0.0986 | 0.1951 | 0.0003 | 1.61 |
| 103 | 6.56 | 0.0423 | 0.1131 | 0.2239 | 0.0004 | 1.40 |
| 104 | 6.64 | 0.2282 | 0.6525 | 1.3052 | 0.0000 | 0.244 |
| 105 | 6.64 | 0.0712 | 0.1920 | 0.3805 | 0.0004 | 0.827 |
| 106 | 6.74 | 0.0551 | 0.1466 | 0.2900 | 0.0003 | 1.08 |
| 107 | 6.77 | 0.0852 | 0.2214 | 0.4363 | 0.0007 | 0.717 |
| 108 | 6.88 | 0.1336 | 0.3511 | 0.6933 | 0.0004 | 0.453 |
| 109 | 6.89 | 0.1618 | 0.4697 | 0.9410 | 0.0001 | 0.339 |
| 110 | 6.91 | 0.0893 | 0.2357 | 0.4663 | 0.0005 | 0.674 |
| 111 | 6.99 | 0.1541 | 0.3935 | 0.7736 | 0.0003 | 0.404 |
| 112 | 7.01 | 0.2350 | 0.6819 | 1.3715 | 0.0000 | 0.233 |
| 113 | 7.07 | 0.1316 | 0.3366 | 0.6619 | 0.0004 | 0.472 |
| 114 | 7.08 | 0.1567 | 0.3979 | 0.7822 | 0.0005 | 0.400 |
| 115 | 7.15 | 0.1113 | 0.2825 | 0.5551 | 0.0004 | 0.562 |
| 116 | 7.21 | 0.0571 | 0.1443 | 0.2833 | 0.0003 | 1.10 |
| 117 | 7.23 | 0.0871 | 0.2207 | 0.4339 | 0.0004 | 0.720 |
| 118 | 7.24 | 0.0343 | 0.0863 | 0.1694 | 0.0002 | 1.84 |
| 119 | 7.33 | 0.1981 | 0.5795 | 1.1684 | 0.0001 | 0.275 |
| 120 | 7.36 | 0.0863 | 0.2372 | 0.4730 | 0.0003 | 0.670 |
| 121 | 7.45 | 0.0315 | 0.0798 | 0.1571 | 0.0004 | 1.98 |
| 122 | 7.51 | 0.0230 | 0.0597 | 0.1183 | 0.0004 | 2.65 |
| 123 | 7.66 | 0.2554 | 0.7298 | 1.4651 | 0.0000 | 0.218 |
| 124 | 7.85 | 0.3019 | 0.8206 | 1.6326 | 0.0000 | 0.194 |
| 125 | 8.00 | 0.1967 | 0.5127 | 1.0147 | 0.0002 | 0.310 |
| 126 | 8.00 | 0.2305 | 0.5971 | 1.1803 | 0.0002 | 0.266 |
| 127 | 9.37 | 0.4412 | 1.3922 | 2.8193 | 0.0000 | 0.114 |
| 128 | 9.97 | 0.3134 | 0.9829 | 1.9895 | 0.0000 | 0.162 |
| 129 | 10.90 | 0.3477 | 0.9379 | 1.8637 | 0.0000 | 0.170 |
| 130 | 11.73 | 0.2272 | 0.6235 | 1.2414 | 0.0000 | 0.255 |
| 131 | 12.89 | 0.2257 | 0.6109 | 1.2112 | 0.0000 | 0.260 |
| 132 | 13.40 | 0.1697 | 0.4106 | 0.8007 | 0.0001 | 0.387 |
| 133 | 13.78 | 0.1495 | 0.3598 | 0.7000 | 0.0003 | 0.442 |
| 134 | 14.36 | 0.1464 | 0.3458 | 0.6708 | 0.0001 | 0.460 |
| 135 | 14.52 | 0.1797 | 0.4336 | 0.8420 | 0.0002 | 0.367 |
| 136 | 15.03 | 0.1614 | 0.3994 | 0.7781 | 0.0005 | 0.398 |
| 137 | 15.10 | 0.0094 | 0.0182 | 0.0341 | 0.0001 | 8.72 |
| 138 | 15.11 | 0.0099 | 0.0186 | 0.0347 | 0.0001 | 8.54 |
| 139 | 15.11 | 0.0124 | 0.0222 | 0.0410 | 0.0000 | 7.17 |
| 140 | 15.12 | 0.0096 | 0.0172 | 0.0319 | 0.0001 | 9.21 |
| 141 | 15.12 | 0.0084 | 0.0165 | 0.0310 | 0.0003 | 9.52 |
| 142 | 15.15 | 0.0064 | 0.0135 | 0.0258 | 0.0002 | 11.6 |
| 143 | 15.21 | 0.0061 | 0.0151 | 0.0293 | 0.0004 | 10.3 |
| 144 | 15.26 | 0.0210 | 0.0502 | 0.0971 | 0.0004 | 3.15 |
| 145 | 15.36 | 0.0158 | 0.0374 | 0.0724 | 0.0008 | 4.17 |
| 146 | 15.40 | 0.0520 | 0.1239 | 0.2398 | 0.0008 | 1.28 |
| 147 | 15.55 | 0.0412 | 0.0870 | 0.1652 | 0.0004 | 1.82 |
| 148 | 15.58 | 0.0811 | 0.1717 | 0.3263 | 0.0003 | 0.925 |
| 149 | 15.87 | 0.0531 | 0.1246 | 0.2403 | 0.0009 | 1.27 |
| 150 | 15.92 | 0.0411 | 0.0931 | 0.1786 | 0.0012 | 1.69 |
| 151 | 16.16 | 0.0361 | 0.0839 | 0.1615 | 0.0006 | 1.88 |
| 152 | 16.23 | 0.0691 | 0.1492 | 0.2839 | 0.0007 | 1.06 |
| 153 | 16.45 | 0.1018 | 0.2381 | 0.4585 | 0.0004 | 0.667 |
| 154 | 16.56 | 0.0569 | 0.1456 | 0.2841 | 0.0004 | 1.09 |
| 155 | 16.78 | 0.0560 | 0.1402 | 0.2726 | 0.0002 | 1.13 |
| 156 | 16.97 | 0.0454 | 0.1099 | 0.2125 | 0.0001 | 1.45 |
| 157 | 17.12 | 0.0368 | 0.0887 | 0.1712 | 0.0001 | 1.79 |
| 158 | 17.25 | 0.0241 | 0.0569 | 0.1094 | 0.0001 | 2.80 |
| 159 | 17.34 | 0.0168 | 0.0391 | 0.0751 | 0.0000 | 4.06 |
| 160 | 17.48 | 0.0156 | 0.0358 | 0.0685 | 0.0000 | 4.45 |
| 161 | 17.69 | 0.0095 | 0.0216 | 0.0412 | 0.0000 | 7.37 |
| 162 | 17.93 | 0.0091 | 0.0195 | 0.0370 | 0.0000 | 8.14 |

Over the whole mesh at 300 K, with the branches numbered by frequency and the means weighted by heat capacity:

| Branch | Mean THz | Heat capacity (kJ/(m³ K)) | Mean speed (km/s) | Mean width (THz) | Particle conductivity (mW/(m K)) |
| --- | --- | --- | --- | --- | --- |
| 1 | 0.84 | 13.6 | 0.874 | 0.0913 | 14.8 |
| 2 | 0.87 | 13.6 | 0.833 | 0.0902 | 12.5 |
| 3 | 1.02 | 13.6 | 0.717 | 0.0728 | 11.4 |
| 4 | 1.03 | 13.9 | 0.756 | 0.0586 | 15.7 |
| 5 | 1.07 | 13.9 | 0.785 | 0.0639 | 15.3 |
| 6 | 1.09 | 13.9 | 0.686 | 0.0707 | 8.9 |
| 7 | 1.12 | 13.9 | 0.801 | 0.0692 | 13.2 |
| 8 | 1.15 | 13.9 | 0.717 | 0.0704 | 10.2 |
| 9 | 1.19 | 13.9 | 0.645 | 0.0696 | 8.5 |
| 10 | 1.21 | 13.9 | 0.729 | 0.0607 | 10.2 |
| 11 | 1.24 | 13.9 | 0.623 | 0.0728 | 7.4 |
| 12 | 1.27 | 13.9 | 0.689 | 0.0716 | 8.7 |
| 13 | 1.30 | 13.9 | 0.723 | 0.0704 | 9.1 |
| 14 | 1.33 | 13.9 | 0.684 | 0.0695 | 8.3 |
| 15 | 1.36 | 13.9 | 0.690 | 0.0721 | 7.0 |
| 16 | 1.39 | 13.9 | 0.601 | 0.0779 | 5.8 |
| 17 | 1.41 | 13.9 | 0.602 | 0.0813 | 7.7 |
| 18 | 1.45 | 13.9 | 0.531 | 0.0879 | 4.5 |
| 19 | 1.48 | 13.9 | 0.556 | 0.0874 | 6.6 |
| 20 | 1.51 | 13.9 | 0.495 | 0.0862 | 5.2 |
| 21 | 1.54 | 13.9 | 0.467 | 0.0950 | 4.0 |
| 22 | 1.57 | 13.9 | 0.450 | 0.0918 | 2.8 |
| 23 | 1.60 | 13.9 | 0.455 | 0.0968 | 3.5 |
| 24 | 1.63 | 13.9 | 0.457 | 0.0903 | 3.8 |
| 25 | 1.66 | 13.9 | 0.448 | 0.0881 | 3.1 |
| 26 | 1.68 | 13.9 | 0.466 | 0.0923 | 3.8 |
| 27 | 1.71 | 13.9 | 0.518 | 0.0913 | 3.5 |
| 28 | 1.73 | 13.9 | 0.406 | 0.0923 | 2.5 |
| 29 | 1.76 | 13.9 | 0.437 | 0.1087 | 1.9 |
| 30 | 1.80 | 13.9 | 0.371 | 0.1018 | 1.4 |
| 31 | 1.82 | 13.9 | 0.545 | 0.1076 | 3.2 |
| 32 | 1.84 | 13.9 | 0.543 | 0.1105 | 3.0 |
| 33 | 1.86 | 13.8 | 0.460 | 0.1055 | 1.9 |
| 34 | 1.88 | 13.8 | 0.545 | 0.1081 | 2.6 |
| 35 | 1.92 | 13.8 | 0.383 | 0.1192 | 1.4 |
| 36 | 1.95 | 13.8 | 0.418 | 0.1225 | 1.5 |
| 37 | 2.03 | 13.8 | 0.442 | 0.1432 | 1.7 |
| 38 | 2.06 | 13.8 | 0.451 | 0.1336 | 1.4 |
| 39 | 2.09 | 13.8 | 0.472 | 0.1412 | 1.5 |
| 40 | 2.12 | 13.8 | 0.474 | 0.1355 | 1.7 |
| 41 | 2.15 | 13.8 | 0.457 | 0.1499 | 1.4 |
| 42 | 2.17 | 13.8 | 0.387 | 0.1514 | 0.9 |
| 43 | 2.20 | 13.8 | 0.393 | 0.1545 | 1.1 |
| 44 | 2.23 | 13.8 | 0.366 | 0.1650 | 0.8 |
| 45 | 2.25 | 13.8 | 0.339 | 0.1739 | 0.6 |
| 46 | 2.28 | 13.8 | 0.353 | 0.1737 | 0.7 |
| 47 | 2.29 | 13.8 | 0.349 | 0.1739 | 0.8 |
| 48 | 2.32 | 13.8 | 0.312 | 0.2212 | 0.5 |
| 49 | 2.35 | 13.8 | 0.331 | 0.2186 | 0.7 |
| 50 | 2.39 | 13.8 | 0.368 | 0.1950 | 0.7 |
| 51 | 2.45 | 13.8 | 0.406 | 0.2240 | 0.8 |
| 52 | 2.51 | 13.8 | 0.412 | 0.2382 | 0.6 |
| 53 | 2.60 | 13.8 | 0.360 | 0.2879 | 0.4 |
| 54 | 2.67 | 13.7 | 0.391 | 0.2581 | 0.7 |
| 55 | 2.74 | 13.7 | 0.485 | 0.2570 | 0.8 |
| 56 | 2.81 | 13.7 | 0.495 | 0.2274 | 1.1 |
| 57 | 2.86 | 13.7 | 0.511 | 0.2667 | 0.9 |
| 58 | 2.91 | 13.7 | 0.525 | 0.2836 | 1.0 |
| 59 | 2.97 | 13.7 | 0.430 | 0.2769 | 0.7 |
| 60 | 3.02 | 13.7 | 0.544 | 0.2890 | 1.2 |
| 61 | 3.08 | 13.7 | 0.553 | 0.3354 | 1.0 |
| 62 | 3.13 | 13.7 | 0.556 | 0.3368 | 1.0 |
| 63 | 3.18 | 13.7 | 0.543 | 0.3265 | 0.9 |
| 64 | 3.22 | 13.6 | 0.522 | 0.3543 | 0.7 |
| 65 | 3.27 | 13.6 | 0.513 | 0.3635 | 0.7 |
| 66 | 3.30 | 13.6 | 0.463 | 0.3934 | 0.6 |
| 67 | 3.34 | 13.6 | 0.450 | 0.3652 | 0.5 |
| 68 | 3.37 | 13.6 | 0.469 | 0.3827 | 0.6 |
| 69 | 3.44 | 13.6 | 0.417 | 0.3861 | 0.4 |
| 70 | 3.47 | 13.6 | 0.514 | 0.4142 | 0.6 |
| 71 | 3.57 | 13.6 | 0.418 | 0.4813 | 0.4 |
| 72 | 3.63 | 13.6 | 0.310 | 0.4237 | 0.2 |
| 73 | 3.66 | 13.6 | 0.319 | 0.4277 | 0.2 |
| 74 | 3.70 | 13.6 | 0.334 | 0.4401 | 0.2 |
| 75 | 3.74 | 13.5 | 0.309 | 0.4630 | 0.2 |
| 76 | 3.77 | 13.5 | 0.479 | 0.4902 | 0.5 |
| 77 | 3.83 | 13.5 | 0.451 | 0.4638 | 0.5 |
| 78 | 3.87 | 13.5 | 0.416 | 0.4774 | 0.4 |
| 79 | 3.94 | 13.5 | 0.437 | 0.5080 | 0.4 |
| 80 | 3.98 | 13.5 | 0.284 | 0.4835 | 0.2 |
| 81 | 4.04 | 13.5 | 0.389 | 0.4578 | 0.4 |
| 82 | 4.11 | 13.5 | 0.345 | 0.4934 | 0.2 |
| 83 | 4.24 | 13.4 | 0.423 | 0.6212 | 0.3 |
| 84 | 4.30 | 13.4 | 0.396 | 0.6104 | 0.3 |
| 85 | 4.52 | 13.4 | 0.374 | 0.5696 | 0.3 |
| 86 | 4.61 | 13.3 | 0.402 | 0.5696 | 0.3 |
| 87 | 4.76 | 13.3 | 0.377 | 0.6048 | 0.3 |
| 88 | 4.88 | 13.3 | 0.327 | 0.5922 | 0.2 |
| 89 | 4.99 | 13.2 | 0.470 | 0.6256 | 0.4 |
| 90 | 5.11 | 13.2 | 0.655 | 0.6833 | 0.7 |
| 91 | 5.36 | 13.1 | 0.797 | 0.6576 | 1.0 |
| 92 | 5.54 | 13.1 | 0.680 | 0.6692 | 0.7 |
| 93 | 5.75 | 13.0 | 0.755 | 0.6890 | 0.8 |
| 94 | 5.96 | 12.9 | 0.681 | 0.6706 | 0.6 |
| 95 | 6.18 | 12.9 | 0.686 | 0.5521 | 0.7 |
| 96 | 6.34 | 12.8 | 0.556 | 0.3632 | 2.2 |
| 97 | 6.43 | 12.8 | 0.479 | 0.3110 | 1.2 |
| 98 | 6.48 | 12.8 | 0.487 | 0.2451 | 1.9 |
| 99 | 6.56 | 12.7 | 0.410 | 0.1565 | 1.6 |
| 100 | 6.62 | 12.7 | 0.392 | 0.3079 | 0.8 |
| 101 | 6.68 | 12.7 | 0.442 | 0.2859 | 1.1 |
| 102 | 6.73 | 12.7 | 0.354 | 0.2438 | 0.7 |
| 103 | 6.77 | 12.7 | 0.327 | 0.2693 | 0.5 |
| 104 | 6.80 | 12.7 | 0.350 | 0.2182 | 0.7 |
| 105 | 6.84 | 12.6 | 0.267 | 0.2258 | 0.4 |
| 106 | 6.87 | 12.6 | 0.316 | 0.2629 | 0.3 |
| 107 | 6.92 | 12.6 | 0.244 | 0.2183 | 0.3 |
| 108 | 6.94 | 12.6 | 0.256 | 0.2602 | 0.3 |
| 109 | 6.99 | 12.6 | 0.377 | 0.2594 | 0.6 |
| 110 | 7.03 | 12.6 | 0.355 | 0.2663 | 0.5 |
| 111 | 7.10 | 12.5 | 0.313 | 0.3176 | 0.3 |
| 112 | 7.13 | 12.5 | 0.362 | 0.2763 | 0.4 |
| 113 | 7.16 | 12.5 | 0.363 | 0.3435 | 0.6 |
| 114 | 7.19 | 12.5 | 0.394 | 0.3729 | 0.4 |
| 115 | 7.25 | 12.5 | 0.396 | 0.3037 | 0.5 |
| 116 | 7.29 | 12.5 | 0.368 | 0.3147 | 0.3 |
| 117 | 7.35 | 12.5 | 0.335 | 0.2544 | 0.4 |
| 118 | 7.38 | 12.4 | 0.435 | 0.2904 | 0.7 |
| 119 | 7.45 | 12.4 | 0.318 | 0.2768 | 0.3 |
| 120 | 7.47 | 12.4 | 0.366 | 0.2556 | 0.5 |
| 121 | 7.52 | 12.4 | 0.326 | 0.3772 | 0.2 |
| 122 | 7.55 | 12.4 | 0.302 | 0.3468 | 0.3 |
| 123 | 7.59 | 12.4 | 0.391 | 0.4751 | 0.4 |
| 124 | 7.72 | 12.3 | 0.402 | 0.5988 | 0.2 |
| 125 | 7.96 | 12.2 | 0.309 | 0.4286 | 0.2 |
| 126 | 7.99 | 12.2 | 0.381 | 0.4819 | 0.3 |
| 127 | 11.02 | 10.8 | 1.877 | 1.0668 | 2.2 |
| 128 | 11.54 | 10.6 | 1.763 | 0.8220 | 2.5 |
| 129 | 12.02 | 10.3 | 1.379 | 0.7803 | 1.5 |
| 130 | 12.51 | 10.1 | 0.980 | 0.6623 | 0.9 |
| 131 | 13.12 | 9.8 | 0.421 | 0.5268 | 0.3 |
| 132 | 13.37 | 9.7 | 0.483 | 0.4686 | 0.3 |
| 133 | 13.71 | 9.5 | 0.400 | 0.4529 | 0.6 |
| 134 | 14.06 | 9.3 | 0.601 | 0.3756 | 0.9 |
| 135 | 14.21 | 9.2 | 0.604 | 0.3519 | 1.1 |
| 136 | 14.40 | 9.1 | 0.831 | 0.2785 | 3.1 |
| 137 | 14.67 | 9.0 | 0.801 | 0.1620 | 3.6 |
| 138 | 14.79 | 8.9 | 0.688 | 0.1358 | 2.8 |
| 139 | 14.93 | 8.9 | 0.586 | 0.0850 | 7.1 |
| 140 | 14.98 | 8.8 | 0.511 | 0.0468 | 6.8 |
| 141 | 15.04 | 8.8 | 0.278 | 0.0287 | 3.6 |
| 142 | 15.07 | 8.8 | 0.346 | 0.0257 | 7.8 |
| 143 | 15.10 | 8.8 | 0.197 | 0.0274 | 2.0 |
| 144 | 15.12 | 8.8 | 0.266 | 0.0218 | 3.1 |
| 145 | 15.16 | 8.7 | 0.226 | 0.0205 | 2.4 |
| 146 | 15.17 | 8.7 | 0.167 | 0.0247 | 0.7 |
| 147 | 15.20 | 8.7 | 0.184 | 0.0273 | 1.0 |
| 148 | 15.22 | 8.7 | 0.284 | 0.0539 | 2.1 |
| 149 | 15.25 | 8.7 | 0.407 | 0.0431 | 3.0 |
| 150 | 15.27 | 8.7 | 0.385 | 0.0448 | 3.6 |
| 151 | 15.34 | 8.6 | 0.571 | 0.0289 | 7.5 |
| 152 | 15.37 | 8.6 | 0.614 | 0.0479 | 9.3 |
| 153 | 15.44 | 8.6 | 0.663 | 0.0442 | 6.7 |
| 154 | 15.49 | 8.6 | 0.654 | 0.0240 | 14.3 |
| 155 | 15.57 | 8.5 | 0.801 | 0.0257 | 15.2 |
| 156 | 15.59 | 8.5 | 0.862 | 0.0298 | 14.8 |
| 157 | 15.68 | 8.5 | 1.011 | 0.0242 | 25.1 |
| 158 | 15.70 | 8.5 | 1.003 | 0.0313 | 22.9 |
| 159 | 15.77 | 8.4 | 1.033 | 0.0279 | 37.8 |
| 160 | 15.78 | 8.4 | 1.035 | 0.0280 | 44.0 |
| 161 | 16.06 | 8.3 | 0.877 | 0.1858 | 10.5 |
| 162 | 16.08 | 8.3 | 0.836 | 0.1892 | 3.6 |

The heat capacity comes to 2.01 MJ/(m³ K), and the last column to 0.569 W/(m K). The mean mode moves at 0.51 km/s and has a width of 0.27 THz, against a mean spacing between branches of 17.83/162 = 0.11 THz. Weighted by the particle conductivity, the median speed is 1.14 km/s, the median lifetime 3.5 ps and the median mean free path 4.8 nm.

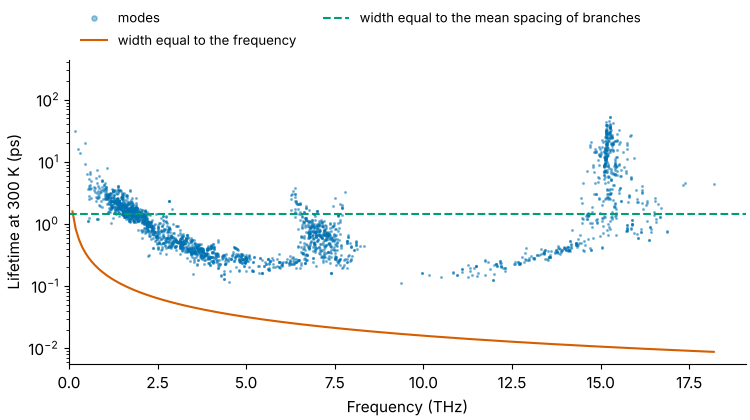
The lifetimes at 300 K of 2,500 modes of S2, picked at random from the mesh's distinct wave vectors. Modes below the dashed line overlap their neighbours, as do some above it where branches crowd. Below the solid line a mode would hardly oscillate, and none of those drawn lies there.

#### The conductivity

Conductivities are in W/(m K). x, y and z are the Cartesian axes in which the conventional cell's unit vectors are a = (1.000, 0.000, 0.000), b = (0.000, −1.000, 0.000), c = (0.022, 0.000, −1.000).

| T (K) | xx | yy | zz | yz | xz | xy | Mean as particles | Mean between branches | Mean in total | Width ÷ frequency, capped at 100%, mean by heat capacity |
| --- | --- | --- | --- | --- | --- | --- | --- | --- | --- | --- |
| 50 | 2.468 | 2.298 | 1.756 | 0.000 | 0.124 | 0.000 | 1.948 | 0.226 | 2.174 | 1.0% |
| 100 | 1.316 | 1.275 | 1.212 | 0.000 | 0.062 | 0.000 | 0.921 | 0.347 | 1.267 | 2.5% |
| 150 | 1.102 | 1.116 | 1.122 | 0.000 | 0.046 | 0.000 | 0.718 | 0.395 | 1.113 | 3.7% |
| 200 | 1.041 | 1.091 | 1.095 | 0.000 | 0.039 | 0.000 | 0.655 | 0.421 | 1.076 | 4.7% |
| 300 | 0.948 | 1.023 | 1.059 | 0.000 | 0.032 | 0.000 | 0.569 | 0.441 | 1.010 | 6.8% |
| 400 | 0.852 | 0.924 | 1.023 | 0.000 | 0.028 | 0.000 | 0.488 | 0.445 | 0.933 | 8.8% |
| 500 | 0.769 | 0.830 | 0.991 | 0.000 | 0.026 | 0.000 | 0.420 | 0.443 | 0.863 | 10.9% |
| 600 | 0.703 | 0.752 | 0.965 | 0.000 | 0.024 | 0.000 | 0.366 | 0.440 | 0.806 | 13.0% |
| 750 | 0.627 | 0.659 | 0.936 | 0.000 | 0.023 | 0.000 | 0.305 | 0.436 | 0.741 | 16.1% |
| 900 | 0.570 | 0.590 | 0.917 | 0.000 | 0.022 | 0.000 | 0.261 | 0.432 | 0.692 | 19.3% |

At 300 K the principal values are 0.939, 1.02 and 1.07, and the terms between branches give 44% of the mean. From 300 to 600 K the mean goes as T to the power −0.32, where particles with a classical heat capacity would give −1. The value at 50 K hangs on few modes, and is the least sure.

With the heat capacity C, the mean conductivity gives the diffusivity κ/C, which sets how fast a change of temperature spreads, and the effusivity √(κC), which sets how much heat a surface takes up.

| T (K) | κ (W/(m K)) | C (MJ/(m³ K)) | Diffusivity (mm²/s) | Effusivity (W √s/(m² K)) |
| --- | --- | --- | --- | --- |
| 100 | 1.27 | 1.34 | 0.949 | 1300 |
| 300 | 1.01 | 2.01 | 0.502 | 1430 |
| 600 | 0.806 | 2.19 | 0.369 | 1330 |

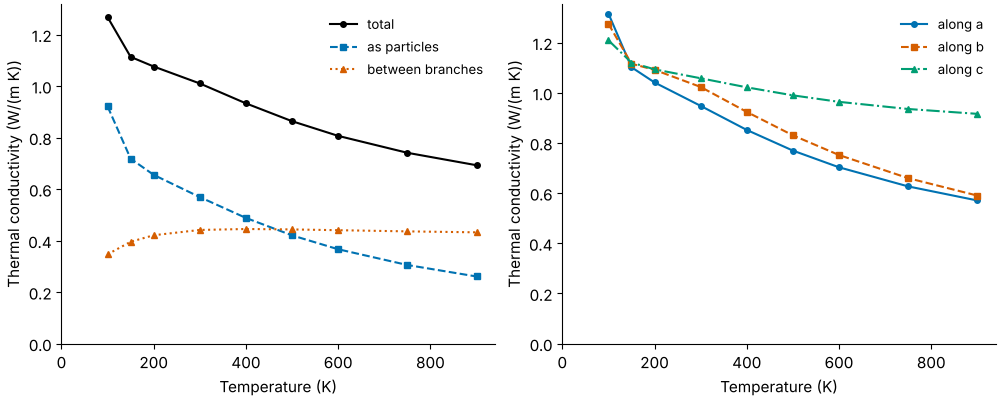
The lattice's thermal conductivity of S2, from the first run (on a mesh, with Lorentzian lines), as the mean over directions with its two parts (left), and in total along the conventional cell's axes (right).

#### Which phonons carry it

| Frequency (THz) | Particle conductivity at 300 K (mW/(m K)) |
| --- | --- |
| 0.00 to 0.91 | 84.0 |
| 0.91 to 1.82 | 140.4 |
| 1.82 to 2.73 | 27.9 |
| 2.73 to 3.64 | 13.1 |
| 3.64 to 4.55 | 4.3 |
| 4.55 to 5.46 | 2.8 |
| 5.46 to 6.37 | 3.8 |
| 6.37 to 7.28 | 14.3 |
| 7.28 to 8.19 | 3.5 |
| 8.19 to 9.10 | 0.1 |
| 9.10 to 10.01 | 0.2 |
| 10.01 to 10.92 | 1.4 |
| 10.92 to 11.83 | 2.4 |
| 11.83 to 12.74 | 2.8 |
| 12.74 to 13.65 | 0.9 |
| 13.65 to 14.56 | 4.6 |
| 14.56 to 15.47 | 89.2 |
| 15.47 to 16.38 | 149.9 |
| 16.38 to 17.29 | 14.6 |
| 17.29 to 18.20 | 8.4 |

| Mean free path up to (nm) | Share of the particle conductivity |
| --- | --- |
| 0.12 | 0.3% |
| 0.24 | 2.2% |
| 0.48 | 7.8% |
| 0.96 | 13.7% |
| 1.9 | 24.2% |
| 3.9 | 41.9% |
| 7.7 | 63.9% |
| 15 | 80.6% |
| 31 | 95.4% |

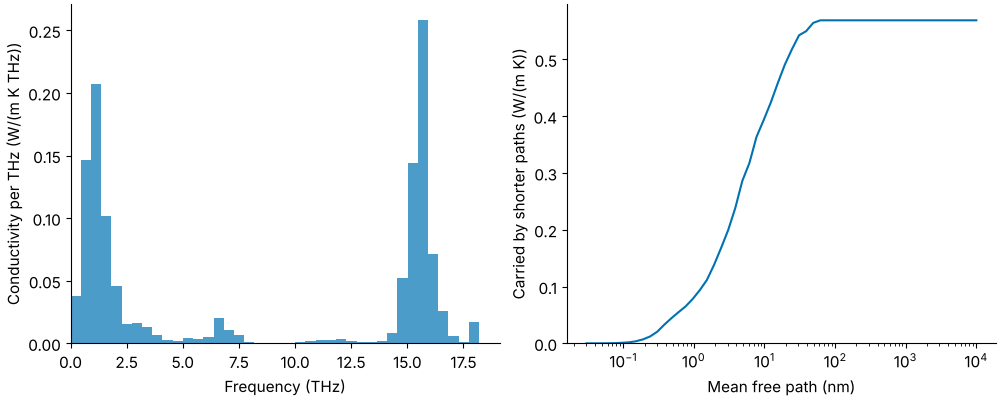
Which phonons of S2 carry the particle part of the conductivity at 300 K, by frequency (left) and accumulated over mean free path (right). Half of it comes from under 6.7 THz, and half from paths shorter than 4.8 nm.

Walls a distance L apart add a rate of about v/L to each mode. This is the mean conductivity with them, taking the terms between branches as unchanged, beside that of an isotopically pure crystal.

| T (K) | Large crystal | L = 10 nm | L = 30 nm | L = 100 nm | L = 1,000 nm | No isotopes |
| --- | --- | --- | --- | --- | --- | --- |
| 100 | 1.27 | 0.824 | 1.01 | 1.16 | 1.25 | 1.29 |
| 300 | 1.01 | 0.805 | 0.902 | 0.967 | 1.00 | 1.07 |
| 600 | 0.806 | 0.701 | 0.756 | 0.788 | 0.804 | 0.831 |

#### Convergence

At 300 K, as means over directions in W/(m K):

| Run | Wave vectors | Range of the constants (Å) | As particles | Between branches | Total |
| --- | --- | --- | --- | --- | --- |
| Main | 126 | 5.99 | 0.569 | 0.441 | 1.010 |
| Coarser mesh | 36 | 5.99 | 0.492 | 0.470 | 0.963 |
| Coarser mesh and shorter range | 36 | 4.90 | 0.483 | 0.468 | 0.951 |

The runs' differences give an error bar on the mean at 300 K. Where the finer mesh gives more, what a mesh misses is taken to go as its spacing.

| Source | Arithmetic | Change (W/(m K)) |
| --- | --- | --- |
| Mesh, carried on to an endless one | (1.010 − 0.963)/(∛(126/36) − 1) | 0.091 |
| Range of the constants | 0.951 − 0.963 | −0.012 |

The root of the sum of their squares is 0.092 W/(m K).

A finite mesh misses the longest sound waves, and relaxation times treat collisions that keep the crystal momentum as if they resisted the flow. Both tend to make the value too low, and leaving out four-phonon scattering and defects makes it too high.

### The polymorph's values

At 300 K the mean is 1.01 ± 0.09 W/(m K). That bar is the mean's alone, and covers the mesh and the range of the third-order constants, but those constants weren't tested against DFT for S2. It doesn't cover the harmonic supercell's size, four-phonon scattering, the shift of frequencies with temperature or defects, which may matter more.

At 300 K S2 conducts 0.948, 1.02 and 1.06 W/(m K) along its conventional axes a, b and c. Half of its particle part comes from mean free paths under 4.8 nm, and grains of 30 nm would bring the mean down to 0.902 W/(m K).

The formula for the coherence counts beating within one layer, chain or molecular unit as flow, even where no force joins that unit to the next. So it can overstate the conductivity across weak bonds, and with it the mean, which the bar doesn't cover. With the force constants interpolated between the supercell's own wave vectors, S2 has imaginary modes down to 0.29i THz, which are left out of any sum that meets them. At q = (0, −1/13, −3/13) in the conventional cell's reciprocal axes, interpolation gives 0.25i THz, and a supercell that holds that wave vector gives 0.27 THz. So that mode is an artefact of the interpolation. In S2 49% of the rms force at 600 K isn't harmonic, so its values at that temperature and above are rough. For Hg in S2 47% of the rms force isn't harmonic at 300 K, so that element's motion is rough from there. No separate long-range electric term is added to the phonons, so the splitting of longitudinal from transverse optical modes is missing at Γ and rough near it. The values are for a perfect crystal, and assume that the phase survives at each temperature.



Further known sources of error: the mesh of k-points or wave vectors.

## Powder patterns and thermal motion of polymorph S2

DFT here is VASP in r²SCAN+rVV10.

The phonons here are calculated in the learned interatomic potential that was used for the structure search.

A powder pattern is how a laboratory would recognise the phase. The lines' places follow from the cell by Bragg's law, λ = 2d sin θ, and their strengths from the structure factor F = Σ f·exp(−2π² g·U·g)·exp(2πi g·r), summed over the atoms. Here g is the reciprocal vector of length 1/d, r an atom's place, U its tensor of mean square displacements, and f its scattering strength. For X-rays f starts at the atomic number and falls with sin θ/λ, and for neutrons it's a fixed length, which doesn't grow with the atomic number. Both come from standard tables for neutral, natural atoms. The wavelength is set to λ = 1.5406 Å (copper Kα₁) throughout.

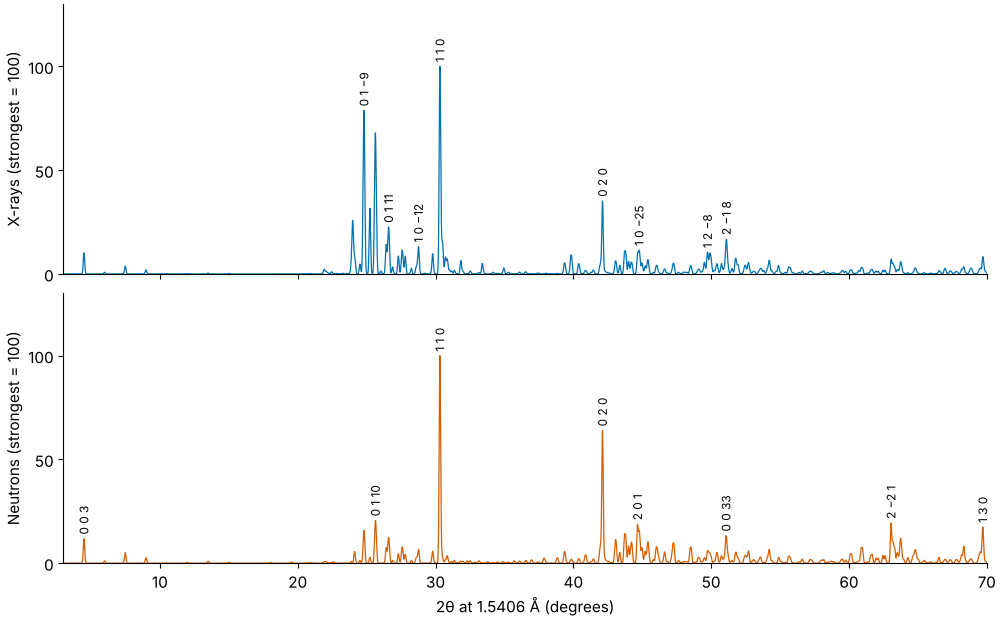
The calculated powder pattern of S2, for X-rays (top) and neutrons (bottom). Lines are given a full width of 0.12°, and some strong peaks are labelled, in the conventional cell of S2, by the reflection that adds the most at their top.

### Polymorph S2

DFT's static cell, in P1, has a = 3.972, b = 4.191 and c = 58.794 Å, with α = 89.8°, β = 89.1° and γ = 90.0°. The thermal strain comes from the learned potential's phonons in twelve strained cells. To first order it is the elastic compliance times Σ E·γ/V, where E is a mode's energy with its zero-point part, γ its Grüneisen tensor and V the volume. At 300 K that gives 2.12%, 2.31% and 0.35% along a, b and c. The cell then has a = 4.056, b = 4.288 and c = 58.998 Å, with α = 89.8°, β = 88.9° and γ = 90.0°, which is 4.8% larger in volume. The fractional coordinates are left as DFT's.

#### Thermal motion

An atom of mass m has U = Σ E·e·e*/(m·ω²), averaged over the mesh's wave vectors and summed over the branches, where E is a mode's energy with its zero-point part and e the atom's part of its eigenvector. These come from the learned potential's harmonic phonons, on a mesh of 18×16×2. A finite mesh misses a little of the longest waves' motion. At 300 K the distinct sites have the following, in Å², with B = 8π²U for the mean.

| Element and Wyckoff letter | x | y | z | Least U | Middle | Greatest | Mean U | B |
| --- | --- | --- | --- | --- | --- | --- | --- | --- |
| F a | 0.1377 | 0.3378 | 0.3614 | 0.0178 | 0.0368 | 0.0385 | 0.0310 | 2.45 |
| F a | 0.6366 | 0.8405 | 0.3699 | 0.0177 | 0.0368 | 0.0385 | 0.0310 | 2.45 |
| F a | 0.6123 | 0.8381 | 0.4214 | 0.0180 | 0.0368 | 0.0385 | 0.0311 | 2.45 |
| F a | 0.1119 | 0.3405 | 0.4300 | 0.0178 | 0.0367 | 0.0385 | 0.0310 | 2.45 |
| F a | 0.0995 | 0.3378 | 0.4816 | 0.0182 | 0.0366 | 0.0384 | 0.0311 | 2.45 |
| F a | 0.5993 | 0.8403 | 0.4901 | 0.0180 | 0.0367 | 0.0385 | 0.0310 | 2.45 |
| F a | 0.6957 | 0.8352 | 0.1811 | 0.0178 | 0.0368 | 0.0385 | 0.0310 | 2.45 |
| F a | 0.1905 | 0.3380 | 0.1896 | 0.0180 | 0.0368 | 0.0385 | 0.0311 | 2.45 |
| F a | 0.1797 | 0.3362 | 0.2412 | 0.0177 | 0.0368 | 0.0385 | 0.0310 | 2.45 |
| F a | 0.6750 | 0.8391 | 0.2497 | 0.0178 | 0.0368 | 0.0385 | 0.0310 | 2.45 |
| F a | 0.6534 | 0.8370 | 0.3013 | 0.0177 | 0.0368 | 0.0385 | 0.0310 | 2.45 |
| F a | 0.1502 | 0.3399 | 0.3098 | 0.0177 | 0.0368 | 0.0385 | 0.0310 | 2.45 |
| F a | 0.2608 | 0.3330 | 0.0008 | 0.0187 | 0.0369 | 0.0396 | 0.0317 | 2.51 |
| F a | 0.7632 | 0.8354 | 0.0090 | 0.0195 | 0.0374 | 0.0421 | 0.0330 | 2.60 |
| F a | 0.7369 | 0.8334 | 0.0608 | 0.0183 | 0.0364 | 0.0383 | 0.0310 | 2.45 |
| F a | 0.2336 | 0.3362 | 0.0694 | 0.0187 | 0.0367 | 0.0386 | 0.0313 | 2.47 |
| F a | 0.2225 | 0.3341 | 0.1210 | 0.0180 | 0.0367 | 0.0385 | 0.0310 | 2.45 |
| F a | 0.7180 | 0.8370 | 0.1295 | 0.0183 | 0.0367 | 0.0384 | 0.0311 | 2.46 |
| F a | 0.6115 | 0.8351 | 0.8513 | 0.0143 | 0.0199 | 0.0296 | 0.0212 | 1.68 |
| F a | 0.1109 | 0.3360 | 0.8521 | 0.0132 | 0.0197 | 0.0291 | 0.0207 | 1.63 |
| F a | 0.9324 | 0.3349 | 0.8978 | 0.0153 | 0.0188 | 0.0313 | 0.0218 | 1.72 |
| F a | 0.4414 | 0.8355 | 0.8969 | 0.0139 | 0.0195 | 0.0266 | 0.0200 | 1.58 |
| F a | 0.7545 | 0.8334 | 0.9401 | 0.0180 | 0.0267 | 0.0521 | 0.0323 | 2.55 |
| F a | 0.1989 | 0.3342 | 0.9474 | 0.0149 | 0.0347 | 0.0800 | 0.0432 | 3.41 |
| F a | 0.6933 | 0.3365 | 0.7142 | 0.0133 | 0.0196 | 0.0270 | 0.0200 | 1.58 |
| F a | 0.1835 | 0.8370 | 0.7134 | 0.0161 | 0.0194 | 0.0308 | 0.0221 | 1.74 |
| F a | 0.3367 | 0.8357 | 0.7597 | 0.0141 | 0.0213 | 0.0229 | 0.0194 | 1.53 |
| F a | 0.8434 | 0.3364 | 0.7599 | 0.0144 | 0.0218 | 0.0240 | 0.0201 | 1.58 |
| F a | 0.9667 | 0.3354 | 0.8063 | 0.0140 | 0.0220 | 0.0235 | 0.0198 | 1.56 |
| F a | 0.4720 | 0.8362 | 0.8054 | 0.0142 | 0.0215 | 0.0225 | 0.0194 | 1.53 |
| F a | 0.5810 | 0.8374 | 0.5417 | 0.0186 | 0.0367 | 0.0386 | 0.0313 | 2.47 |
| F a | 0.0794 | 0.3401 | 0.5502 | 0.0183 | 0.0364 | 0.0384 | 0.0310 | 2.45 |
| F a | 0.0676 | 0.3371 | 0.6021 | 0.0194 | 0.0374 | 0.0421 | 0.0330 | 2.60 |
| F a | 0.5622 | 0.8394 | 0.6103 | 0.0187 | 0.0369 | 0.0396 | 0.0317 | 2.51 |
| F a | 0.4748 | 0.8375 | 0.6636 | 0.0155 | 0.0346 | 0.0800 | 0.0433 | 3.42 |
| F a | 0.0248 | 0.3384 | 0.6710 | 0.0178 | 0.0269 | 0.0521 | 0.0323 | 2.55 |
| Xe a | 0.1253 | 0.3392 | 0.3957 | 0.0158 | 0.0180 | 0.0217 | 0.0185 | 1.46 |
| Xe a | 0.6061 | 0.8392 | 0.4558 | 0.0160 | 0.0179 | 0.0216 | 0.0185 | 1.46 |
| Xe a | 0.7636 | 0.8343 | 0.9748 | 0.0165 | 0.0193 | 0.0206 | 0.0188 | 1.48 |
| Xe a | 0.6857 | 0.8372 | 0.2154 | 0.0158 | 0.0180 | 0.0217 | 0.0185 | 1.46 |
| Xe a | 0.1657 | 0.3381 | 0.2755 | 0.0158 | 0.0180 | 0.0217 | 0.0185 | 1.46 |
| Xe a | 0.6455 | 0.8388 | 0.3356 | 0.0158 | 0.0180 | 0.0217 | 0.0185 | 1.46 |
| Xe a | 0.2479 | 0.3347 | 0.0351 | 0.0167 | 0.0180 | 0.0215 | 0.0187 | 1.48 |
| Xe a | 0.7278 | 0.8352 | 0.0952 | 0.0163 | 0.0179 | 0.0214 | 0.0185 | 1.46 |
| Xe a | 0.2068 | 0.3362 | 0.1553 | 0.0160 | 0.0180 | 0.0216 | 0.0185 | 1.46 |
| Xe a | 0.0899 | 0.3390 | 0.5159 | 0.0163 | 0.0179 | 0.0214 | 0.0185 | 1.46 |
| Xe a | 0.5722 | 0.8383 | 0.5760 | 0.0167 | 0.0180 | 0.0215 | 0.0187 | 1.48 |
| Xe a | 0.0512 | 0.3379 | 0.6364 | 0.0163 | 0.0193 | 0.0207 | 0.0188 | 1.48 |
| Hg a | 0.0232 | 0.8354 | 0.8745 | 0.0112 | 0.0137 | 0.0190 | 0.0146 | 1.15 |
| Hg a | 0.5181 | 0.3346 | 0.9202 | 0.0123 | 0.0138 | 0.0278 | 0.0180 | 1.42 |
| Hg a | 0.2682 | 0.3365 | 0.7368 | 0.0106 | 0.0143 | 0.0211 | 0.0153 | 1.21 |
| Hg a | 0.9073 | 0.8360 | 0.7828 | 0.0101 | 0.0143 | 0.0233 | 0.0159 | 1.26 |
| Hg a | 0.5332 | 0.3356 | 0.8288 | 0.0101 | 0.0139 | 0.0210 | 0.0150 | 1.19 |
| Hg a | 0.7791 | 0.8374 | 0.6910 | 0.0126 | 0.0139 | 0.0280 | 0.0182 | 1.44 |

| T (K) | Mean U of F | Mean U of Xe | Mean U of Hg |
| --- | --- | --- | --- |
| 0 | 0.0057 | 0.0020 | 0.0015 |
| 100 | 0.0112 | 0.0065 | 0.0056 |
| 200 | 0.0199 | 0.0125 | 0.0108 |
| 300 | 0.0290 | 0.0186 | 0.0162 |
| 400 | 0.0383 | 0.0247 | 0.0215 |
| 600 | 0.0570 | 0.0370 | 0.0322 |
| 900 | 0.0852 | 0.0555 | 0.0483 |

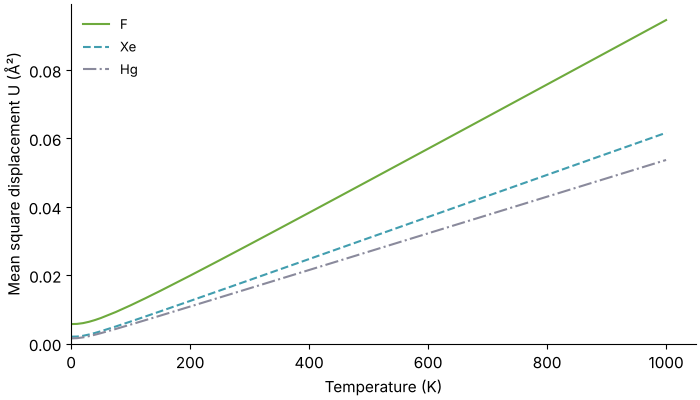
The harmonic mean square displacement along one direction in S2, averaged over directions and over each element's atoms. What remains at 0 K is zero-point motion.

#### The strongest X-ray line, worked through

For 0 1 −9, d = 3.5839 Å, so 2θ = 24.82° and sin θ/λ = 0.1395 per Å. Each element's sum is over its atoms in the calculated cell of 54, and holds their phases and thermal factors.

| Element | f (electrons) | Sum, real part | Imaginary part |
| --- | --- | --- | --- |
| F | 7.73 | −1.767 | 2.853 |
| Xe | 47.35 | 3.994 | −6.478 |
| Hg | 73.06 | 1.836 | −3.134 |

Adding f times each sum gives |F| = 599.7 electrons. The line's strength is |F|² times the number of equivalent reflections, 2, times the Lorentz and polarisation factor (1 + cos²2θ)/(sin²θ·cos θ) = 40.4. Neutrons have the same form without the factor 1 + cos²2θ.

#### Lines

From 2θ = 3.1° to 70°, 362 distinct reflections reach 1% of the strongest for X-rays or for neutrons. These are the 150 strongest. Reflections that overlap are listed apart.

| h k l | d (Å) | 2θ (°) | Equivalents | X-ray F (electrons) | X-ray strength (strongest = 100) | Neutron F (fm) | Neutron strength (strongest = 100) |
| --- | --- | --- | --- | --- | --- | --- | --- |
| 0 0 3 | 19.6626 | 4.49 | 2 | 56.0 | 28.0 | 15.3 | 19.9 |
| 0 0 5 | 11.7976 | 7.49 | 2 | 57.0 | 10.4 | 16.6 | 8.5 |
| 0 0 6 | 9.8313 | 8.99 | 2 | 49.4 | 5.4 | 14.5 | 4.5 |
| 1 0 1 | 4.0513 | 21.92 | 2 | 108.3 | 4.2 | 15.3 | 0.9 |
| 1 0 −6 | 3.7251 | 23.87 | 2 | 153.2 | 7.1 | 21.0 | 1.4 |
| 0 1 8 | 3.7109 | 23.96 | 2 | 370.4 | 41.1 | 7.5 | 0.2 |
| 0 1 −8 | 3.7025 | 24.02 | 2 | 365.7 | 39.9 | 8.5 | 0.2 |
| 0 0 16 | 3.6867 | 24.12 | 2 | 194.5 | 11.2 | 49.3 | 7.5 |
| 1 0 7 | 3.6811 | 24.16 | 2 | 198.1 | 11.6 | 28.2 | 2.4 |
| 1 0 −7 | 3.6284 | 24.51 | 2 | 214.1 | 13.1 | 26.9 | 2.2 |
| 0 1 9 | 3.5925 | 24.76 | 2 | 588.1 | 96.7 | 62.2 | 11.3 |
| 0 1 −9 | 3.5839 | 24.82 | 2 | 599.7 | 100.0 | 64.6 | 12.1 |
| 1 0 8 | 3.5817 | 24.84 | 2 | 492.4 | 67.3 | 55.6 | 9.0 |
| 1 0 −8 | 3.5263 | 25.24 | 2 | 569.3 | 87.0 | 41.0 | 4.7 |
| 1 0 9 | 3.4777 | 25.59 | 2 | 558.6 | 81.4 | 66.0 | 11.9 |
| 0 1 10 | 3.4727 | 25.63 | 2 | 467.7 | 56.9 | 70.3 | 13.5 |
| 0 0 17 | 3.4699 | 25.65 | 2 | 424.8 | 46.8 | 47.9 | 6.3 |
| 0 1 −10 | 3.4641 | 25.70 | 2 | 466.0 | 56.1 | 70.8 | 13.6 |
| 1 0 10 | 3.3712 | 26.42 | 2 | 396.6 | 38.4 | 69.4 | 12.4 |
| 0 1 11 | 3.3532 | 26.56 | 2 | 404.7 | 39.5 | 71.8 | 13.1 |
| 0 1 −11 | 3.3447 | 26.63 | 2 | 402.9 | 38.9 | 71.8 | 13.1 |
| 1 0 −10 | 3.3136 | 26.88 | 2 | 199.6 | 9.4 | 29.5 | 2.2 |
| 1 0 11 | 3.2639 | 27.30 | 2 | 324.4 | 23.9 | 56.8 | 7.8 |
| 0 1 12 | 3.2355 | 27.55 | 2 | 305.1 | 20.8 | 60.0 | 8.6 |
| 0 1 −12 | 3.2271 | 27.62 | 2 | 302.4 | 20.3 | 59.7 | 8.4 |
| 1 0 −11 | 3.2064 | 27.80 | 2 | 325.1 | 23.1 | 55.6 | 7.2 |
| 1 0 12 | 3.1571 | 28.24 | 2 | 188.5 | 7.5 | 31.9 | 2.3 |
| 0 1 13 | 3.1206 | 28.58 | 2 | 179.3 | 6.6 | 38.2 | 3.2 |
| 0 1 −13 | 3.1124 | 28.66 | 2 | 176.5 | 6.4 | 37.8 | 3.2 |
| 0 0 19 | 3.1046 | 28.73 | 2 | 153.7 | 4.8 | 3.5 | 0.0 |
| 1 0 −12 | 3.1004 | 28.77 | 2 | 395.3 | 31.8 | 70.6 | 10.9 |
| 1 0 −13 | 2.9965 | 29.79 | 2 | 374.6 | 26.5 | 68.1 | 9.5 |
| 0 0 20 | 2.9494 | 30.28 | 2 | 268.9 | 13.2 | 2.8 | 0.0 |
| 1 1 0 | 2.9466 | 30.31 | 2 | 650.9 | 77.1 | 168.2 | 56.2 |
| 1 −1 0 | 2.9464 | 30.31 | 2 | 641.3 | 74.8 | 166.6 | 55.1 |
| 1 1 1 | 2.9452 | 30.32 | 2 | 491.9 | 44.0 | 118.9 | 28.0 |
| 1 −1 1 | 2.9444 | 30.33 | 2 | 503.3 | 46.0 | 121.8 | 29.4 |
| −1 1 1 | 2.9410 | 30.37 | 2 | 330.7 | 19.8 | 22.2 | 1.0 |
| 1 1 −1 | 2.9407 | 30.37 | 2 | 326.4 | 19.3 | 21.3 | 0.9 |
| 1 1 2 | 2.9364 | 30.42 | 2 | 151.5 | 4.1 | 33.9 | 2.3 |
| −1 1 2 | 2.9284 | 30.50 | 2 | 330.6 | 19.6 | 32.9 | 2.1 |
| 1 1 −2 | 2.9276 | 30.51 | 2 | 329.5 | 19.5 | 33.3 | 2.2 |
| −1 1 3 | 2.9089 | 30.71 | 2 | 250.2 | 11.1 | 27.0 | 1.4 |
| 1 1 −3 | 2.9076 | 30.73 | 2 | 247.5 | 10.8 | 26.8 | 1.4 |
| 1 0 −14 | 2.8954 | 30.86 | 2 | 270.6 | 12.8 | 49.3 | 4.7 |
| 1 0 15 | 2.8497 | 31.37 | 2 | 165.7 | 4.6 | 32.8 | 2.0 |
| 0 0 21 | 2.8089 | 31.83 | 2 | 322.1 | 17.0 | 8.6 | 0.1 |
| 0 0 22 | 2.6813 | 33.39 | 2 | 304.9 | 13.7 | 10.2 | 0.2 |
| 0 0 23 | 2.5647 | 34.96 | 2 | 229.1 | 7.0 | 7.5 | 0.1 |
| −1 1 16 | 2.2887 | 39.34 | 2 | 294.2 | 8.9 | 68.6 | 5.8 |
| 1 1 −16 | 2.2849 | 39.40 | 2 | 289.6 | 8.6 | 69.2 | 5.9 |
| 1 1 17 | 2.2631 | 39.80 | 2 | 407.5 | 16.7 | 40.0 | 1.9 |
| 1 −1 17 | 2.2589 | 39.88 | 2 | 408.2 | 16.7 | 40.6 | 2.0 |
| −1 1 17 | 2.2332 | 40.36 | 2 | 297.8 | 8.6 | 44.5 | 2.3 |
| 1 1 −17 | 2.2294 | 40.43 | 2 | 303.5 | 8.9 | 44.7 | 2.3 |
| 1 1 18 | 2.2079 | 40.84 | 2 | 177.7 | 3.0 | 60.7 | 4.2 |
| 1 −1 18 | 2.2038 | 40.92 | 2 | 178.3 | 3.0 | 62.6 | 4.5 |
| 1 1 19 | 2.1537 | 41.91 | 2 | 301.3 | 8.1 | 90.9 | 9.1 |
| 1 −1 19 | 2.1497 | 42.00 | 2 | 304.9 | 8.3 | 91.7 | 9.2 |
| 0 2 0 | 2.1439 | 42.11 | 2 | 1010.7 | 90.4 | 303.4 | 100.0 |
| 0 2 1 | 2.1427 | 42.14 | 2 | 201.3 | 3.6 | 63.8 | 4.4 |
| 1 1 20 | 2.1006 | 43.03 | 2 | 380.0 | 12.2 | 112.8 | 13.3 |
| 1 −1 20 | 2.0967 | 43.11 | 2 | 381.9 | 12.2 | 113.3 | 13.4 |
| 1 0 −24 | 2.0850 | 43.36 | 2 | 374.5 | 11.6 | 91.7 | 8.7 |
| 0 1 25 | 2.0695 | 43.70 | 2 | 557.2 | 25.3 | 139.0 | 19.7 |
| 0 1 −25 | 2.0649 | 43.81 | 2 | 554.2 | 24.9 | 137.4 | 19.1 |
| 1 0 25 | 2.0560 | 44.01 | 2 | 457.5 | 16.8 | 116.3 | 13.6 |
| 1 1 21 | 2.0488 | 44.17 | 2 | 377.4 | 11.3 | 110.9 | 12.3 |
| 1 −1 21 | 2.0450 | 44.26 | 2 | 377.2 | 11.3 | 110.8 | 12.2 |
| 2 0 1 | 2.0280 | 44.65 | 2 | 436.9 | 14.8 | 137.5 | 18.5 |
| 2 0 0 | 2.0279 | 44.65 | 2 | 317.8 | 7.8 | 96.7 | 9.2 |
| 1 0 −25 | 2.0233 | 44.76 | 2 | 465.9 | 16.8 | 117.8 | 13.5 |
| 2 0 3 | 2.0210 | 44.81 | 2 | 281.3 | 6.1 | 69.9 | 4.8 |
| 2 0 −2 | 2.0205 | 44.82 | 2 | 322.8 | 8.0 | 79.1 | 6.1 |
| 2 0 −3 | 2.0134 | 44.99 | 2 | 370.4 | 10.5 | 95.0 | 8.7 |
| 2 0 −4 | 2.0040 | 45.21 | 2 | 300.9 | 6.8 | 82.8 | 6.6 |
| 1 1 22 | 1.9983 | 45.35 | 2 | 290.4 | 6.3 | 83.3 | 6.6 |
| 1 0 26 | 1.9958 | 45.41 | 2 | 363.3 | 9.9 | 88.9 | 7.5 |
| 1 −1 22 | 1.9946 | 45.44 | 2 | 288.4 | 6.2 | 82.7 | 6.5 |
| −1 1 22 | 1.9717 | 45.99 | 2 | 332.8 | 8.0 | 99.9 | 9.3 |
| 1 1 −22 | 1.9683 | 46.08 | 2 | 334.0 | 8.1 | 100.3 | 9.3 |
| 2 0 −8 | 1.9461 | 46.63 | 2 | 140.8 | 1.4 | 66.5 | 4.0 |
| −1 1 23 | 1.9235 | 47.22 | 2 | 387.6 | 10.3 | 115.7 | 11.9 |
| 1 1 −23 | 1.9201 | 47.30 | 2 | 386.8 | 10.2 | 115.5 | 11.8 |
| −1 1 24 | 1.8767 | 48.47 | 2 | 352.9 | 8.0 | 106.4 | 9.6 |
| 1 1 −24 | 1.8735 | 48.56 | 2 | 350.2 | 7.9 | 105.7 | 9.5 |
| 1 2 8 | 1.8407 | 49.48 | 2 | 380.2 | 8.9 | 51.8 | 2.2 |
| 1 −2 8 | 1.8385 | 49.54 | 2 | 384.7 | 9.1 | 54.2 | 2.4 |
| −1 2 8 | 1.8329 | 49.70 | 2 | 433.6 | 11.4 | 37.9 | 1.2 |
| −1 1 25 | 1.8314 | 49.75 | 2 | 246.5 | 3.7 | 75.3 | 4.6 |
| 1 2 −8 | 1.8310 | 49.76 | 2 | 437.4 | 11.6 | 40.9 | 1.4 |
| 1 1 −25 | 1.8283 | 49.84 | 2 | 243.1 | 3.6 | 74.3 | 4.5 |
| 1 2 9 | 1.8262 | 49.90 | 2 | 435.6 | 11.4 | 62.4 | 3.2 |
| 0 2 17 | 1.8260 | 49.90 | 2 | 343.5 | 7.1 | 35.8 | 1.0 |
| 1 −2 9 | 1.8238 | 49.97 | 2 | 435.5 | 11.4 | 62.7 | 3.2 |
| 0 2 −17 | 1.8217 | 50.03 | 2 | 346.4 | 7.2 | 38.3 | 1.2 |
| 1 2 10 | 1.8104 | 50.36 | 2 | 316.0 | 5.9 | 65.2 | 3.4 |
| 1 −2 10 | 1.8078 | 50.44 | 2 | 323.1 | 6.1 | 65.6 | 3.4 |
| 2 1 7 | 1.7980 | 50.73 | 2 | 311.1 | 5.6 | 56.6 | 2.5 |
| 2 −1 7 | 1.7971 | 50.76 | 2 | 316.1 | 5.8 | 57.8 | 2.6 |
| 0 0 33 | 1.7875 | 51.05 | 2 | 445.4 | 11.4 | 118.2 | 10.9 |
| 2 1 8 | 1.7866 | 51.08 | 2 | 415.7 | 9.9 | 70.5 | 3.9 |
| 2 −1 8 | 1.7855 | 51.12 | 2 | 412.0 | 9.7 | 71.2 | 3.9 |
| −2 1 7 | 1.7855 | 51.12 | 2 | 398.5 | 9.1 | 51.6 | 2.1 |
| 2 1 −7 | 1.7848 | 51.14 | 2 | 394.8 | 8.9 | 52.6 | 2.2 |
| 2 0 17 | 1.7650 | 51.75 | 2 | 405.3 | 9.1 | 42.1 | 1.4 |
| −1 2 12 | 1.7647 | 51.76 | 2 | 321.0 | 5.7 | 66.6 | 3.4 |
| 2 0 −16 | 1.7631 | 51.81 | 2 | 287.2 | 4.6 | 58.7 | 2.6 |
| 1 2 −12 | 1.7621 | 51.84 | 2 | 320.0 | 5.7 | 66.2 | 3.3 |
| 2 1 10 | 1.7596 | 51.92 | 2 | 284.4 | 4.5 | 40.8 | 1.3 |
| 2 −1 10 | 1.7583 | 51.96 | 2 | 288.2 | 4.6 | 41.3 | 1.3 |
| −1 2 13 | 1.7450 | 52.39 | 2 | 305.7 | 5.0 | 64.4 | 3.1 |
| 1 2 −13 | 1.7422 | 52.48 | 2 | 301.5 | 4.9 | 63.2 | 3.0 |
| 1 0 31 | 1.7350 | 52.72 | 2 | 304.4 | 4.9 | 64.8 | 3.1 |
| 0 0 34 | 1.7349 | 52.72 | 2 | 337.4 | 6.1 | 87.9 | 5.7 |
| 0 1 32 | 1.6951 | 54.06 | 2 | 324.0 | 5.3 | 70.1 | 3.5 |
| 0 1 −32 | 1.6919 | 54.17 | 2 | 324.2 | 5.3 | 70.2 | 3.5 |
| 1 0 32 | 1.6900 | 54.23 | 2 | 293.6 | 4.3 | 60.3 | 2.6 |
| −2 1 14 | 1.6714 | 54.88 | 2 | 290.6 | 4.1 | 56.9 | 2.3 |
| 2 1 −14 | 1.6702 | 54.93 | 2 | 288.7 | 4.0 | 56.6 | 2.2 |
| 0 1 33 | 1.6514 | 55.61 | 2 | 308.6 | 4.5 | 69.8 | 3.3 |
| 0 1 −33 | 1.6484 | 55.72 | 2 | 307.1 | 4.4 | 69.3 | 3.3 |
| 1 0 −34 | 1.5846 | 58.17 | 2 | 308.5 | 4.1 | 66.0 | 2.8 |
| 1 1 33 | 1.5387 | 60.08 | 2 | 351.2 | 4.9 | 105.6 | 6.7 |
| 1 −1 33 | 1.5362 | 60.19 | 2 | 347.3 | 4.8 | 105.0 | 6.6 |
| −1 1 33 | 1.5204 | 60.88 | 2 | 430.5 | 7.1 | 133.6 | 10.6 |
| 1 1 −33 | 1.5181 | 60.98 | 2 | 431.8 | 7.1 | 135.3 | 10.8 |
| 1 1 34 | 1.5051 | 61.57 | 2 | 342.8 | 4.4 | 97.7 | 5.5 |
| 1 −1 34 | 1.5027 | 61.68 | 2 | 346.8 | 4.5 | 100.2 | 5.8 |
| −1 2 24 | 1.4964 | 61.97 | 2 | 298.5 | 3.3 | 83.4 | 4.0 |
| 1 2 25 | 1.4857 | 62.46 | 2 | 357.4 | 4.6 | 103.8 | 6.1 |
| 1 −2 25 | 1.4822 | 62.62 | 2 | 349.8 | 4.4 | 99.7 | 5.6 |
| 2 2 1 | 1.4734 | 63.04 | 2 | 331.6 | 3.9 | 118.5 | 7.9 |
| 2 −2 1 | 1.4732 | 63.05 | 2 | 333.0 | 3.9 | 119.8 | 8.1 |
| −1 2 25 | 1.4731 | 63.05 | 2 | 360.9 | 4.6 | 103.8 | 6.0 |
| 1 2 −25 | 1.4699 | 63.21 | 2 | 366.2 | 4.7 | 103.8 | 6.0 |
| −2 2 3 | 1.4678 | 63.31 | 2 | 305.8 | 3.3 | 87.9 | 4.3 |
| 2 2 −3 | 1.4675 | 63.32 | 2 | 302.6 | 3.2 | 87.4 | 4.3 |
| −2 1 24 | 1.4586 | 63.76 | 2 | 412.4 | 5.9 | 112.5 | 7.0 |
| 2 1 −24 | 1.4571 | 63.83 | 2 | 407.8 | 5.8 | 110.1 | 6.7 |
| 2 1 26 | 1.4385 | 64.75 | 2 | 355.6 | 4.2 | 103.1 | 5.7 |
| 2 −1 26 | 1.4368 | 64.84 | 2 | 357.6 | 4.3 | 102.8 | 5.7 |
| 0 3 9 | 1.3972 | 66.91 | 2 | 373.6 | 4.4 | 53.7 | 1.5 |
| 0 3 −9 | 1.3957 | 67.00 | 2 | 394.9 | 4.9 | 59.5 | 1.8 |
| 0 2 33 | 1.3747 | 68.16 | 2 | 355.4 | 3.8 | 103.2 | 5.4 |
| 0 0 43 | 1.3718 | 68.32 | 2 | 314.7 | 3.0 | 111.4 | 6.2 |
| 0 2 −33 | 1.3712 | 68.36 | 2 | 349.1 | 3.6 | 103.5 | 5.4 |
| 1 3 0 | 1.3481 | 69.70 | 2 | 394.7 | 4.5 | 129.5 | 8.2 |
| 1 −3 0 | 1.3480 | 69.70 | 2 | 376.0 | 4.1 | 125.5 | 7.7 |
| 1 −3 1 | 1.3478 | 69.72 | 2 | 308.5 | 2.7 | 95.7 | 4.5 |

### Limits

As a test, six supercells were drawn from the harmonic phonons' own distribution of displacements, with zero-point motion. This is the rms force that the harmonic constants miss in them, as a share of the whole, at the first of 100, 300 and 600 K where it passes 40%. The test's supercell is smaller than the phonons', and has harmonic constants of its own. A large share need not shift an element's mean frequency much.

| T (K) | All atoms of S2 | F | Xe | Hg |
| --- | --- | --- | --- | --- |
| 300 | 35% | 37% | 22% | 47% |
| 600 | 49% | 53% | 34% | 56% |

Texture, absorption, anomalous scattering and diffuse scattering are left out. Neutrons are strongly absorbed by natural Hg, and that absorption is left out. With the force constants interpolated between the supercell's own wave vectors, S2 has imaginary modes down to 0.29i THz, which are left out of any sum that meets them. At q = (0, −1/13, −3/13) in the conventional cell's reciprocal axes, interpolation gives 0.25i THz, and a supercell that holds that wave vector gives 0.27 THz. So that mode is an artefact of the interpolation. In S2 49% of the rms force at 600 K isn't harmonic, so its values at that temperature and above are rough. For Hg in S2 47% of the rms force isn't harmonic at 300 K, so that element's motion is rough from there. No separate long-range electric term is added to the phonons, so the splitting of longitudinal from transverse optical modes is missing at Γ and rough near it.

## Local structure and the atoms' vibrations of polymorph S2

The phonons here are calculated in the learned interatomic potential that was used for the structure search.

Total scattering and X-ray absorption fine structure see distances between atoms, blurred by vibration. Neighbours tend to move together, so the blur is less than their separate motions would give. For two atoms joined by the unit vector d, the mean square relative displacement is σ² = d·U₁·d + d·U₂·d − 2⟨(d·u₁)(d·u₂)⟩, where U is an atom's own mean square displacement and the last term is summed over all the phonons with their phases.

### Polymorph S2

The phonons are the learned potential's, from a supercell of 3564 atoms and a mesh of 18×16×2 wave vectors. Distances are those of its static structure, with no thermal expansion.

#### Near contacts

Each row is a set of contacts that symmetry makes equal, in the first shell of its two elements. Two elements are listed if their shortest distance is within 1.25 times the larger of their nearest-neighbour distances. A shell ends at the widest gap in their distances that begins within 1.35 times the shortest. σ² is in Å². The last column is the share of the two atoms' separate motion at 300 K that their moving together removes.

| Pair | Length (Å) | In the primitive cell | σ² at 20 K | σ² at 100 K | σ² at 200 K | σ² at 300 K | σ² at 450 K | σ² at 600 K | Correlation |
| --- | --- | --- | --- | --- | --- | --- | --- | --- | --- |
| Xe–F | 1.992 | 1 | 0.0020 | 0.0020 | 0.0021 | 0.0024 | 0.0030 | 0.0037 | 94% |
| Xe–F | 1.992 | 1 | 0.0020 | 0.0020 | 0.0021 | 0.0024 | 0.0030 | 0.0037 | 94% |
| Xe–F | 1.998 | 1 | 0.0020 | 0.0020 | 0.0021 | 0.0024 | 0.0030 | 0.0037 | 93% |
| Xe–F | 1.998 | 1 | 0.0020 | 0.0020 | 0.0021 | 0.0024 | 0.0030 | 0.0037 | 93% |
| Xe–F | 1.998 | 1 | 0.0020 | 0.0020 | 0.0021 | 0.0024 | 0.0030 | 0.0037 | 93% |
| Xe–F | 1.999 | 1 | 0.0020 | 0.0020 | 0.0021 | 0.0024 | 0.0030 | 0.0037 | 93% |
| Xe–F | 1.999 | 1 | 0.0020 | 0.0020 | 0.0021 | 0.0024 | 0.0030 | 0.0037 | 93% |
| Xe–F | 1.999 | 1 | 0.0020 | 0.0020 | 0.0021 | 0.0024 | 0.0030 | 0.0037 | 93% |
| Xe–F | 1.999 | 1 | 0.0020 | 0.0020 | 0.0021 | 0.0024 | 0.0030 | 0.0037 | 93% |
| Xe–F | 1.999 | 1 | 0.0020 | 0.0020 | 0.0021 | 0.0024 | 0.0030 | 0.0037 | 93% |
| Xe–F | 1.999 | 1 | 0.0020 | 0.0020 | 0.0021 | 0.0024 | 0.0030 | 0.0037 | 93% |
| Xe–F | 1.999 | 1 | 0.0020 | 0.0020 | 0.0021 | 0.0024 | 0.0030 | 0.0037 | 93% |
| Xe–F | 1.999 | 1 | 0.0020 | 0.0020 | 0.0021 | 0.0024 | 0.0030 | 0.0037 | 93% |
| Xe–F | 1.999 | 1 | 0.0020 | 0.0020 | 0.0021 | 0.0024 | 0.0030 | 0.0037 | 93% |
| Xe–F | 1.999 | 1 | 0.0020 | 0.0020 | 0.0021 | 0.0024 | 0.0030 | 0.0037 | 93% |
| Xe–F | 1.999 | 1 | 0.0020 | 0.0020 | 0.0021 | 0.0024 | 0.0030 | 0.0037 | 93% |
| Xe–F | 1.999 | 1 | 0.0020 | 0.0020 | 0.0021 | 0.0024 | 0.0030 | 0.0037 | 93% |
| Xe–F | 1.999 | 1 | 0.0020 | 0.0020 | 0.0021 | 0.0024 | 0.0030 | 0.0037 | 93% |
| Xe–F | 1.999 | 1 | 0.0020 | 0.0020 | 0.0021 | 0.0024 | 0.0030 | 0.0037 | 93% |
| Xe–F | 1.999 | 1 | 0.0020 | 0.0020 | 0.0021 | 0.0024 | 0.0030 | 0.0037 | 93% |
| Xe–F | 1.999 | 1 | 0.0020 | 0.0020 | 0.0021 | 0.0024 | 0.0030 | 0.0037 | 93% |
| Xe–F | 1.999 | 1 | 0.0020 | 0.0020 | 0.0021 | 0.0024 | 0.0030 | 0.0037 | 93% |
| Xe–F | 2.010 | 1 | 0.0021 | 0.0021 | 0.0022 | 0.0026 | 0.0033 | 0.0041 | 93% |
| Xe–F | 2.010 | 1 | 0.0021 | 0.0021 | 0.0022 | 0.0026 | 0.0033 | 0.0041 | 93% |
| Hg–F | 1.998 | 1 | 0.0020 | 0.0020 | 0.0022 | 0.0026 | 0.0033 | 0.0041 | 91% |
| Hg–F | 1.998 | 1 | 0.0020 | 0.0020 | 0.0022 | 0.0026 | 0.0033 | 0.0041 | 91% |
| Hg–F | 2.040 | 1 | 0.0022 | 0.0024 | 0.0027 | 0.0033 | 0.0044 | 0.0055 | 89% |
| Hg–F | 2.041 | 1 | 0.0023 | 0.0024 | 0.0027 | 0.0033 | 0.0044 | 0.0056 | 90% |
| Hg–F | 2.055 | 1 | 0.0023 | 0.0025 | 0.0029 | 0.0035 | 0.0047 | 0.0060 | 86% |
| Hg–F | 2.057 | 1 | 0.0024 | 0.0025 | 0.0030 | 0.0036 | 0.0049 | 0.0062 | 86% |
| Hg–F | 2.058 | 1 | 0.0024 | 0.0025 | 0.0030 | 0.0037 | 0.0049 | 0.0063 | 86% |
| Hg–F | 2.061 | 1 | 0.0024 | 0.0026 | 0.0031 | 0.0038 | 0.0052 | 0.0066 | 84% |
| Hg–F | 2.070 | 1 | 0.0025 | 0.0027 | 0.0033 | 0.0041 | 0.0056 | 0.0072 | 84% |
| Hg–F | 2.071 | 1 | 0.0025 | 0.0027 | 0.0033 | 0.0042 | 0.0057 | 0.0073 | 83% |
| Hg–F | 2.074 | 1 | 0.0026 | 0.0028 | 0.0035 | 0.0044 | 0.0060 | 0.0077 | 83% |
| Hg–F | 2.075 | 1 | 0.0026 | 0.0028 | 0.0035 | 0.0044 | 0.0060 | 0.0077 | 83% |

Where a shell is narrow, a measurement sees its thermal σ² and the static variance of its lengths added together. By kind, and split at any gap of over 0.2 Å, these are:

| Pair | Contacts in the primitive cell | Mean length (Å) | Static variance (Å²) | Thermal σ² at 20 K (Å²) | At 300 K | Range of lengths (Å) | Range of σ² at 300 K |
| --- | --- | --- | --- | --- | --- | --- | --- |
| Xe–F | 24 | 1.999 | 0.0000 | 0.0020 | 0.0024 | 1.992 to 2.010 | 0.0024 to 0.0026 |
| Hg–F | 12 | 2.050 | 0.0007 | 0.0023 | 0.0036 | 1.998 to 2.075 | 0.0026 to 0.0044 |

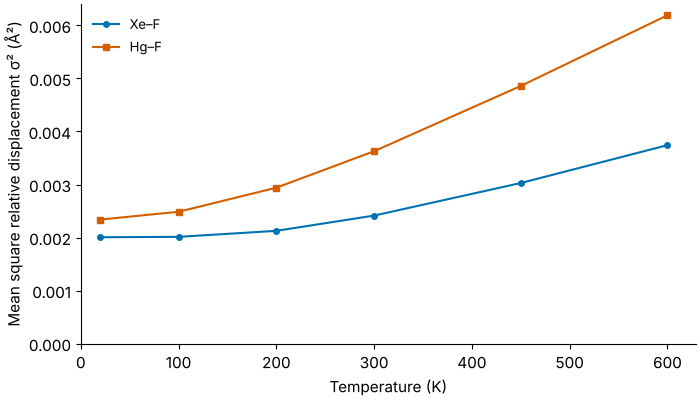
The mean σ² of each kind of near contact in S2. A stiff bond has a small value that rises slowly.

#### Pair distribution

Every pair within 13.5 Å adds a Gaussian of variance σ² at its distance. With ρᵢⱼ(r) the pairs of two elements per Å and per atom, each counted from both of its atoms, ρ the atoms per Å³ and w an element's weight, G(r) = Σ wᵢ·wⱼ·ρᵢⱼ(r)/(⟨w⟩²·r) − 4πr·ρ. Here ρ = 1/18.324. For X-rays w is taken as the atomic number, and for neutrons it is the natural element's scattering length in pymatgen's table. At 300 K, in 1/Å²:

| r (Å) | X-rays | neutrons |
| --- | --- | --- |
| 1.20 | −0.82 | −0.82 |
| 1.30 | −0.89 | −0.89 |
| 1.40 | −0.96 | −0.96 |
| 1.50 | −1.03 | −1.03 |
| 1.60 | −1.10 | −1.10 |
| 1.70 | −1.17 | −1.17 |
| 1.80 | −1.23 | −1.23 |
| 1.90 | −0.87 | −0.78 |
| 2.00 | 2.09 | 3.09 |
| 2.10 | −0.22 | 0.58 |
| 2.20 | −1.36 | −1.24 |
| 2.30 | −1.37 | −1.19 |
| 2.40 | −1.07 | −0.55 |
| 2.50 | −0.66 | 0.34 |
| 2.60 | −0.52 | 0.88 |
| 2.70 | −0.79 | 0.87 |
| 2.80 | −1.12 | 0.76 |
| 2.90 | −1.24 | 0.71 |
| 3.00 | −1.13 | 0.58 |
| 3.10 | −0.85 | 0.41 |
| 3.20 | −0.60 | 0.21 |
| 3.30 | −0.65 | −0.12 |
| 3.40 | −1.00 | −0.61 |
| 3.50 | −1.24 | −0.98 |
| 3.60 | −0.81 | −0.92 |
| 3.70 | 0.26 | −0.53 |
| 3.80 | 1.77 | 0.00 |
| 3.90 | 3.57 | 0.85 |
| 4.00 | 4.09 | 1.56 |
| 4.10 | 2.94 | 0.99 |
| 4.20 | 2.21 | 0.92 |
| 4.30 | 2.54 | 1.42 |
| 4.40 | 3.25 | 1.91 |
| 4.50 | 3.69 | 2.14 |
| 4.60 | 3.16 | 2.00 |
| 4.70 | 1.67 | 1.49 |
| 4.80 | 0.14 | 0.80 |
| 4.90 | −0.87 | 0.20 |
| 5.00 | −1.50 | −0.25 |
| 5.10 | −1.99 | −0.71 |
| 5.20 | −2.35 | −1.21 |
| 5.30 | −2.48 | −1.56 |
| 5.40 | −2.41 | −1.66 |
| 5.50 | −2.17 | −1.54 |
| 5.60 | −1.51 | −1.12 |
| 5.70 | −0.45 | −0.47 |
| 5.80 | 0.37 | 0.04 |
| 5.90 | 0.39 | 0.17 |
| 6.00 | −0.08 | 0.21 |
| 6.10 | −0.30 | 0.49 |
| 6.20 | −0.06 | 1.00 |
| 6.30 | 0.16 | 1.36 |
| 6.40 | −0.05 | 1.33 |
| 6.50 | −0.44 | 1.06 |
| 6.60 | −0.54 | 0.85 |
| 6.70 | −0.25 | 0.79 |
| 6.80 | 0.28 | 0.87 |
| 6.90 | 0.90 | 1.02 |
| 7.00 | 1.53 | 1.14 |
| 7.10 | 2.09 | 1.09 |
| 7.20 | 2.34 | 0.84 |
| 7.30 | 2.06 | 0.48 |
| 7.40 | 1.50 | 0.20 |
| 7.50 | 1.05 | 0.11 |
| 7.60 | 0.79 | 0.12 |
| 7.70 | 0.60 | 0.13 |
| 7.80 | 0.50 | 0.13 |
| 7.90 | 0.44 | 0.13 |
| 8.00 | 0.20 | 0.03 |

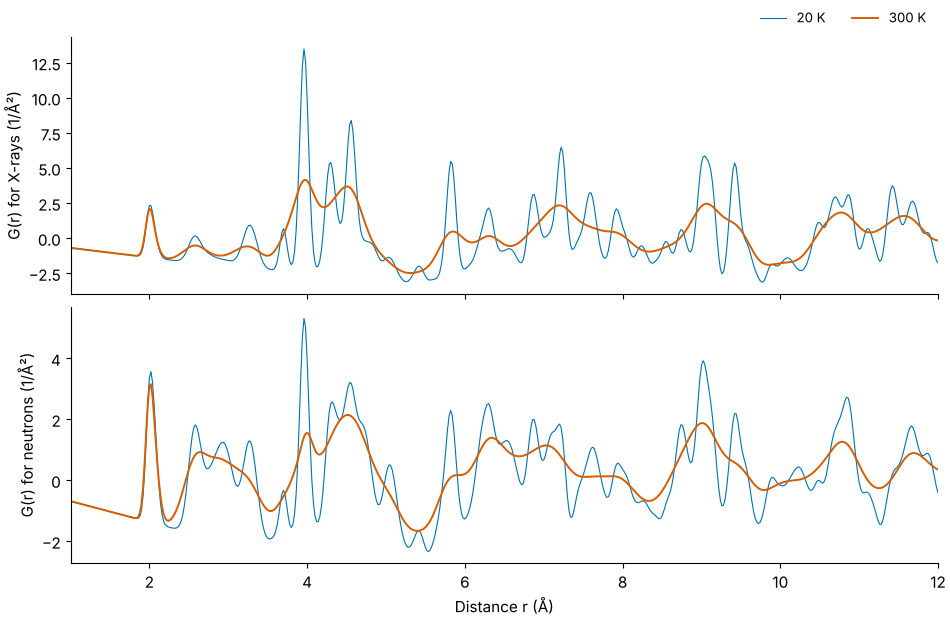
The reduced pair distribution function of S2 at 20 and 300 K, weighted for X-rays and for neutrons. The peaks' widths come from harmonic vibration alone, with no instrument's blur.

#### Kinetic energies and isotopes

An atom's kinetic energy K is half of its share of every mode's energy, and its mean force constant is its mass times its mean square angular frequency. K exceeds the classical 3kT/2 by an amount that, when hot, goes as the force constant over the mass, so among one element's sites the stiffest draws the heavy isotopes most. Modes too soft to count elsewhere are given their classical energy here. For a nominal isotope one unit heavier than the element's mean mass m, whether or not it has one, ln β = (K/kT − 3/2)/(m + 1), to first order in the mass. For the first site below at 300 K that is (45.442/25.852 − 1.5)/(19.00 + 1) = 12.89×10⁻³. Between two phases at equilibrium the difference of their 1000 ln β is the vibrational part of the fractionation, per thousand. In the heaviest elements the nucleus's size matters more.

| Element | Atoms | Nearest neighbour (Å) | K at 20 K (meV) | K at 300 K | K at 600 K | Force constant (N/m) | 1000 ln β at 300 K | At 600 K |
| --- | --- | --- | --- | --- | --- | --- | --- | --- |
| F | 1 | 1.999 | 24.049 | 45.442 | 81.078 | 108 | 12.89 | 3.41 |
| F | 1 | 1.999 | 24.047 | 45.440 | 81.077 | 108 | 12.89 | 3.41 |
| F | 1 | 1.999 | 24.048 | 45.440 | 81.077 | 108 | 12.89 | 3.41 |
| F | 1 | 1.999 | 24.048 | 45.441 | 81.078 | 108 | 12.89 | 3.41 |
| F | 1 | 1.999 | 24.048 | 45.441 | 81.078 | 108 | 12.89 | 3.41 |
| F | 1 | 1.999 | 24.048 | 45.442 | 81.078 | 108 | 12.89 | 3.41 |
| F | 1 | 1.999 | 24.050 | 45.443 | 81.079 | 108 | 12.89 | 3.41 |
| F | 1 | 1.999 | 24.045 | 45.439 | 81.076 | 108 | 12.88 | 3.40 |
| F | 1 | 1.999 | 24.050 | 45.442 | 81.078 | 108 | 12.89 | 3.41 |
| F | 1 | 1.999 | 24.047 | 45.440 | 81.077 | 108 | 12.89 | 3.41 |
| F | 1 | 1.999 | 24.050 | 45.442 | 81.078 | 108 | 12.89 | 3.41 |
| F | 1 | 1.999 | 24.048 | 45.441 | 81.077 | 108 | 12.89 | 3.41 |
| F | 1 | 1.998 | 23.954 | 45.417 | 81.065 | 108 | 12.84 | 3.39 |
| F | 1 | 1.992 | 24.150 | 45.508 | 81.117 | 109 | 13.02 | 3.44 |
| F | 1 | 1.999 | 24.029 | 45.426 | 81.069 | 108 | 12.86 | 3.40 |
| F | 1 | 1.999 | 24.028 | 45.430 | 81.071 | 108 | 12.87 | 3.40 |
| F | 1 | 1.998 | 24.051 | 45.444 | 81.080 | 108 | 12.89 | 3.41 |
| F | 1 | 1.999 | 24.045 | 45.439 | 81.076 | 108 | 12.88 | 3.40 |
| F | 1 | 2.058 | 23.709 | 44.650 | 80.620 | 94 | 11.36 | 2.96 |
| F | 1 | 2.061 | 23.682 | 44.631 | 80.610 | 93 | 11.32 | 2.95 |
| F | 1 | 2.040 | 24.097 | 44.927 | 80.775 | 99 | 11.89 | 3.11 |
| F | 1 | 2.055 | 24.030 | 44.753 | 80.675 | 95 | 11.56 | 3.02 |
| F | 1 | 2.010 | 25.597 | 45.782 | 81.240 | 113 | 13.55 | 3.56 |
| F | 1 | 1.998 | 22.566 | 45.071 | 80.895 | 103 | 12.17 | 3.23 |
| F | 1 | 2.057 | 23.988 | 44.727 | 80.660 | 95 | 11.51 | 3.00 |
| F | 1 | 2.041 | 24.054 | 44.903 | 80.762 | 98 | 11.85 | 3.10 |
| F | 1 | 2.075 | 23.803 | 44.480 | 80.518 | 90 | 11.03 | 2.86 |
| F | 1 | 2.070 | 23.814 | 44.522 | 80.542 | 91 | 11.11 | 2.89 |
| F | 1 | 2.071 | 23.696 | 44.479 | 80.519 | 90 | 11.03 | 2.87 |
| F | 1 | 2.074 | 23.758 | 44.471 | 80.513 | 90 | 11.01 | 2.86 |
| F | 1 | 1.999 | 24.030 | 45.431 | 81.072 | 108 | 12.87 | 3.40 |
| F | 1 | 1.999 | 24.026 | 45.424 | 81.068 | 108 | 12.85 | 3.40 |
| F | 1 | 1.992 | 24.150 | 45.509 | 81.117 | 110 | 13.02 | 3.44 |
| F | 1 | 1.998 | 23.955 | 45.417 | 81.065 | 108 | 12.84 | 3.39 |
| F | 1 | 1.998 | 22.567 | 45.070 | 80.894 | 103 | 12.17 | 3.23 |
| F | 1 | 2.010 | 25.597 | 45.782 | 81.240 | 113 | 13.55 | 3.56 |
| Xe | 1 | 1.999 | 10.828 | 40.822 | 78.629 | 227 | 0.60 | 0.16 |
| Xe | 1 | 1.999 | 10.828 | 40.822 | 78.629 | 227 | 0.60 | 0.16 |
| Xe | 1 | 1.992 | 10.715 | 40.764 | 78.597 | 221 | 0.58 | 0.15 |
| Xe | 1 | 1.999 | 10.828 | 40.822 | 78.629 | 227 | 0.60 | 0.16 |
| Xe | 1 | 1.999 | 10.829 | 40.822 | 78.629 | 227 | 0.60 | 0.16 |
| Xe | 1 | 1.999 | 10.829 | 40.822 | 78.629 | 227 | 0.60 | 0.16 |
| Xe | 1 | 1.998 | 10.802 | 40.819 | 78.628 | 227 | 0.60 | 0.16 |
| Xe | 1 | 1.999 | 10.826 | 40.820 | 78.628 | 227 | 0.60 | 0.16 |
| Xe | 1 | 1.998 | 10.828 | 40.822 | 78.629 | 227 | 0.60 | 0.16 |
| Xe | 1 | 1.999 | 10.826 | 40.820 | 78.628 | 227 | 0.60 | 0.16 |
| Xe | 1 | 1.998 | 10.802 | 40.819 | 78.628 | 227 | 0.60 | 0.16 |
| Xe | 1 | 1.992 | 10.714 | 40.764 | 78.598 | 221 | 0.58 | 0.15 |
| Hg | 1 | 2.055 | 8.394 | 39.932 | 78.157 | 194 | 0.22 | 0.06 |
| Hg | 1 | 1.998 | 8.471 | 40.081 | 78.242 | 222 | 0.25 | 0.07 |
| Hg | 1 | 2.057 | 8.216 | 39.902 | 78.141 | 189 | 0.22 | 0.06 |
| Hg | 1 | 2.074 | 8.001 | 39.859 | 78.117 | 181 | 0.21 | 0.05 |
| Hg | 1 | 2.061 | 8.193 | 39.892 | 78.135 | 187 | 0.21 | 0.06 |
| Hg | 1 | 1.998 | 8.457 | 40.080 | 78.241 | 222 | 0.25 | 0.07 |

### Limits

As a test, six supercells were drawn from the harmonic phonons' own distribution of displacements, with zero-point motion. This is the rms force that the harmonic constants miss in them, as a share of the whole, at the first of 100, 300 and 600 K where it passes 40%. The test's supercell is smaller than the phonons', and has harmonic constants of its own. A large share need not shift an element's mean frequency much.

| T (K) | All atoms of S2 | F | Xe | Hg |
| --- | --- | --- | --- | --- |
| 300 | 35% | 37% | 22% | 47% |
| 600 | 49% | 53% | 34% | 56% |

The motion is harmonic, so the peaks are symmetric. These values have no error bar of their own. With the force constants interpolated between the supercell's own wave vectors, S2 has imaginary modes down to 0.29i THz, which are left out of any sum that meets them. At q = (0, −1/13, −3/13) in the conventional cell's reciprocal axes, interpolation gives 0.25i THz, and a supercell that holds that wave vector gives 0.27 THz. So that mode is an artefact of the interpolation. In S2 49% of the rms force at 600 K isn't harmonic, so its values at that temperature and above are rough. For Hg in S2 47% of the rms force isn't harmonic at 300 K, so that element's motion is rough from there. No separate long-range electric term is added to the phonons, so the splitting of longitudinal from transverse optical modes is missing at Γ and rough near it. Neutrons are strongly absorbed by natural Hg, and that absorption is left out.

## Optical properties of HgXe2F6 in polymorph S2

It is one ordered structure, in space group P1.

#### Set-up

The cell has 54 atoms, and these vectors in Å, which fix the axes x, y and z and all fractional coordinates: a₁ = (3.9721, -0.0001, 0.0141); a₂ = (-0.0005, 4.1910, 0.0057); a₃ = (-1.0895, 0.0737, 58.7835). The ground state is that of r²SCAN+rVV10 in VASP, at 600 eV on a 4×4×1 mesh, with 468 valence electrons.

```
       N       E                     dE             d eps       ncg     rms          rms(c)
DAV:   1    -0.725891215070E+03   -0.72589E+03   -0.95677E+00  7404   0.142E+01    0.373E+00
DAV:   2    -0.725701867820E+03    0.18935E+00   -0.10536E+00  8400   0.654E+00    0.197E+00
DAV:   3    -0.725695341838E+03    0.65260E-02   -0.21724E-01  8368   0.192E+00    0.123E+00
DAV:   4    -0.725695234159E+03    0.10768E-03   -0.49535E-02  8456   0.138E+00    0.566E-01
DAV:   5    -0.725694363545E+03    0.87061E-03   -0.32932E-03  8216   0.313E-01    0.234E-01
DAV:   6    -0.725694028951E+03    0.33459E-03   -0.28415E-03  8352   0.273E-01    0.831E-02
DAV:   7    -0.725694081091E+03   -0.52140E-04   -0.23751E-04  7648   0.627E-02    0.392E-02
DAV:   8    -0.725694093423E+03   -0.12333E-04   -0.23176E-05  3816   0.277E-02
   1 F= -.72569409E+03 E0= -.72569409E+03  d E =-.845918E-17
```

Its density was then held while many empty bands were found on other meshes. ε₂ is the sum of the squared dipoles of all the vertical transitions at each energy, broadened by Gaussians of 0.1 eV, since tetrahedra need too much memory in so large a cell. This treats electrons and holes as independent, so it has no excitons, no local fields and no transitions that need a phonon. These are the optical run's main settings.

```
ENCUT = 600
NBANDS = 508
ISMEAR = 0
SIGMA = 0.1
METAGGA = R2SCAN
LUSE_VDW = True
BPARAM = 11.95
CPARAM = 0.0093
ICHARG = 11
LOPTICS = True
OMEGAMAX = 120
NEDOS = 12001
CSHIFT = 1e-06
```

#### Convergence

Both meshes are moved off Γ by half a step, along each axis that has more than one point. A point that lies right on a light band's edge gives that edge too much weight, and here the edge is at Γ.

On the 4×3×1 mesh VASP's real part begins with the static tensor:

```
  frequency dependent      REAL DIELECTRIC FUNCTION (independent particle, no local field effects) density-density
     E(ev)        X           Y           Z
    0.000000    2.527808    2.477404    4.538510
```

On the 5×4×1 mesh VASP's real part begins with the static tensor:

```
  frequency dependent      REAL DIELECTRIC FUNCTION (independent particle, no local field effects) density-density
     E(ev)        X           Y           Z
    0.000000    2.538131    2.479643    4.539645
```

| Mesh | Distinct points | Bands | Complete to (eV) | Least direct gap (eV) | ε₁(0) along x | Along y | Along z | Mean |
| --- | --- | --- | --- | --- | --- | --- | --- | --- |
| 4×3×1 | 6 | 512 | 25.19 | 2.573 | 2.528 | 2.477 | 4.538 | 3.181 |
| 5×4×1 | 10 | 512 | 25.05 | 2.358 | 2.538 | 2.479 | 4.539 | 3.186 |

A run is complete up to its top band's lowest level, measured from the valence top. VASP rounds the number of bands up to suit its processors, so two meshes can have unlike numbers. The finer mesh is the one used from here on. As a check, the static limit was also summed directly from the dipoles at the mesh's points, as ε = 1 + (8π e²/V) Σ w r²/ΔE, where r² is the squared dipole as a mean over x, y and z, with e² = 14.400 eV Å, V = 978.65 Å³ and w each point's weight with its spins. That gives 3.186, against 3.186 from VASP. Up to 23 eV, where both runs are complete, this sum is 3.113 on the coarser mesh and 3.119 on the finer. The table shows how this sum and the oscillator strengths build up with the transitions' energy.

| Up to (eV) | ε₁(0) so far | Electrons' worth of strength |
| --- | --- | --- |
| 3 | 1.026 | 0.12 |
| 4 | 1.082 | 0.63 |
| 5 | 1.201 | 2.37 |
| 6 | 1.706 | 13.88 |
| 7 | 2.036 | 23.36 |
| 8 | 2.111 | 26.33 |
| 9 | 2.153 | 28.47 |
| 10 | 2.221 | 32.93 |
| 12 | 2.413 | 49.35 |
| 14 | 2.743 | 88.71 |
| 16 | 2.903 | 113.71 |
| 18 | 2.984 | 130.38 |
| 20 | 3.051 | 147.35 |
| 22 | 3.099 | 162.39 |
| 24 | 3.137 | 176.71 |
| 26 | 3.165 | 188.90 |
| 28 | 3.178 | 195.58 |
| 30 | 3.182 | 198.07 |
| all | 3.186 | 204.77 |

A complete set of bands would give about the cell's 468 electrons, so 263 are missing, all in transitions above 25.05 eV. One electron's strength at the energy ΔE adds (4π e² ħ²/mV)/ΔE² = 1.41 eV²/ΔE² to the static permittivity. So the permittivity here is too low, by at most 263 × 1.41/25.05² = 0.59, and by less as far as those transitions lie higher.

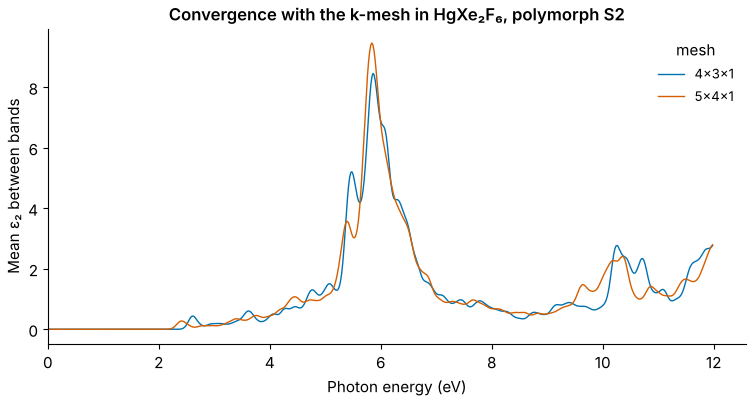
The mean ε₂ of transitions between bands on each k-mesh, as calculated, with no shift and no further smoothing.

#### The gap

The band edges were sought on the finer mesh and in a further run at the held density, at Γ and at the band edges' own points. These are VASP's levels in eV round the gap, where the edges and the least direct gap lie.

```
 k-point     2 :       0.0000    0.5000    0.0000
  band No.  band energies     occupation
    233      -0.6523      2.00000
    234      -0.6426      2.00000
    235       2.6796      0.00000
    236       2.6958      0.00000
 k-point     3 :       0.0000    0.0000    0.0000
  band No.  band energies     occupation
    233      -0.8909      2.00000
    234      -0.8559      2.00000
    235       1.1242      0.00000
    236       1.6493      0.00000
```

So r²SCAN+rVV10 has the valence top at (0, 0.5, 0) and the conduction bottom at Γ, and its gap is 1.1242 − (-0.6426) = 1.767 eV. The least direct gap is 1.980 eV, at Γ.

A semilocal functional tends to make gaps too narrow, so the levels were calculated again in the hybrid HSE06. A gap needs fewer k-points than a spectrum does. It was run at 500 eV on a 3×2×1 mesh, with the band edges' own points added at no weight where the mesh lacks them. r²SCAN was run first with the same settings and no rVV10, to give the starting orbitals and a gap to compare with.

```
 k-point     3 :       0.0000    0.5000    0.0000
  band No.  band energies     occupation
    233      -0.6516      2.00000
    234      -0.6431      2.00000
    235       2.6977      0.00000
    236       2.7154      0.00000
 k-point     1 :       0.0000    0.0000    0.0000
  band No.  band energies     occupation
    233      -0.8828      2.00000
    234      -0.8460      2.00000
    235       1.1720      0.00000
    236       1.6876      0.00000
```

Its gap is 1.1720 − (-0.6431) = 1.815 eV, and its least direct gap among these few points 2.018 eV. The hybrid then took these settings and cycles.

```
ENCUT = 500
NBANDS = 256
GGA = PE
LHFCALC = True
HFSCREEN = 0.20787
PRECFOCK = Fast
```

```
       N       E                     dE             d eps       ncg     rms          rms(c)
DAV:   1    -0.163275541889E+03   -0.16328E+03   -0.83655E+00  2368   0.984E+00    0.603E+00
DAV:   2    -0.163393150003E+03   -0.11761E+00   -0.63209E-01  2936   0.308E+00    0.511E+00
DAV:   3    -0.163381643338E+03    0.11507E-01   -0.26755E-02  2688   0.734E-01    0.398E+00
DAV:   4    -0.163374838055E+03    0.68053E-02   -0.81798E-03  2384   0.349E-01    0.299E+00
DAV:   5    -0.163372026349E+03    0.28117E-02   -0.22408E-03  1256   0.193E-01    0.221E+00
DAV:   6    -0.163370595043E+03    0.14313E-02   -0.10938E-03  1120   0.158E-01    0.164E+00
DAV:   7    -0.163369896134E+03    0.69891E-03   -0.86944E-04  1120   0.134E-01    0.121E+00
DAV:   8    -0.163369580155E+03    0.31598E-03   -0.54383E-04  1120   0.117E-01
   1 F= -.16336958E+03 E0= -.16336958E+03  d E =-.225762E-32
```

These are its levels at every point that was run.

```
 k-point     1 :       0.0000    0.0000    0.0000
  band No.  band energies     occupation
    233      -1.6301      2.00000
    234      -1.5875      2.00000
    235       1.5757      0.00000
    236       2.1119      0.00000
 k-point     2 :       0.3333    0.0000    0.0000
  band No.  band energies     occupation
    233      -1.9237      2.00000
    234      -1.8140      2.00000
    235       3.0236      0.00000
    236       3.0407      0.00000
 k-point     3 :       0.0000    0.5000    0.0000
  band No.  band energies     occupation
    233      -1.4621      2.00000
    234      -1.4559      2.00000
    235       3.1832      0.00000
    236       3.2011      0.00000
 k-point     4 :       0.3333    0.5000    0.0000
  band No.  band energies     occupation
    233      -1.6356      2.00000
    234      -1.6273      2.00000
    235       3.1748      0.00000
    236       3.1878      0.00000
```

The valence top lies at (0, 0.5, 0) and the conduction bottom at Γ, so the gap is 1.5757 − (-1.4559) = 3.032 eV. Among these points the least direct gap is 3.163 eV, at Γ. At the same settings the hybrid thus changes the gap by +1.217 eV. Those settings, with no rVV10, a lower cutoff and fewer points, take the gap from r²SCAN+rVV10's 1.767 to 1.815 eV, which no error bar here covers. Against the gap of the spectrum's own bands, HSE06's lies 3.0316 − 1.7668 = 1.2648 eV higher. Moving all their empty levels up by that puts their least direct gap at 1.980 + 1.265 = 3.24 eV.

For an error bar both were run again on a 2×2×1 mesh. First r²SCAN, then HSE06:

```
 k-point     3 :       0.0000    0.5000    0.0000
  band No.  band energies     occupation
    233      -0.6497      2.00000
    234      -0.6400      2.00000
    235       2.7055      0.00000
    236       2.7235      0.00000
 k-point     1 :       0.0000    0.0000    0.0000
  band No.  band energies     occupation
    233      -0.8687      2.00000
    234      -0.8372      2.00000
    235       1.1841      0.00000
    236       1.6948      0.00000
```

```
 k-point     3 :       0.0000    0.5000    0.0000
  band No.  band energies     occupation
    233      -1.4631      2.00000
    234      -1.4565      2.00000
    235       3.1893      0.00000
    236       3.2075      0.00000
 k-point     1 :       0.0000    0.0000    0.0000
  band No.  band energies     occupation
    233      -1.6441      2.00000
    234      -1.6014      2.00000
    235       1.6027      0.00000
    236       2.1298      0.00000
```

Here the gaps are 1.1841 − (-0.6400) = 1.824 eV and 1.6027 − (-1.4565) = 3.059 eV, so the hybrid's change is +1.235 eV. HSE06's gaps on the two meshes differ by |3.0316 − 3.0592| = 0.0276 eV.

Heavy atoms' orbitals make up part of the band edges, so r²SCAN was also run with spinors and spin–orbit coupling, self-consistently on a 3×3×1 mesh with the band edges' own points added. These are the edges without the coupling, and then with it, where each level holds one electron.

```
 k-point     6 :       0.0000    0.5000    0.0000
  band No.  band energies     occupation
    233      -0.6469      2.00000
    234      -0.6386      2.00000
    235       2.6932      0.00000
    236       2.7106      0.00000
 k-point     1 :       0.0000    0.0000    0.0000
  band No.  band energies     occupation
    233      -0.8854      2.00000
    234      -0.8525      2.00000
    235       1.1698      0.00000
    236       1.6878      0.00000
```

```
 k-point    10 :       0.0000    0.5000    0.0000
  band No.  band energies     occupation
    465      -0.5170      1.00000
    466      -0.5170      1.00000
    467      -0.4879      1.00000
    468      -0.4879      1.00000
    469       2.7365      0.00000
    470       2.7365      0.00000
    471       2.7538      0.00000
    472       2.7538      0.00000
 k-point     1 :       0.0000    0.0000    0.0000
  band No.  band energies     occupation
    465      -0.5936      1.00000
    466      -0.5936      1.00000
    467      -0.5495      1.00000
    468      -0.5495      1.00000
    469       1.1931      0.00000
    470       1.1931      0.00000
    471       1.7147      0.00000
    472       1.7147      0.00000
```

The gap goes from 1.1698 − (-0.6386) = 1.808 eV to 1.1931 − (-0.4879) = 1.681 eV, a change of -0.127 eV. Added to HSE06's gap, that gives 2.90 eV. The spectrum below leaves the coupling out.

#### Which transitions are allowed

A transition's oscillator strength along an axis is f = ΔE |r|² / (ħ²/2m), with r the dipole between its two states, read from VASP's file WAVEDER. It is added up over degenerate levels, for one spin. ħ²/2m is 3.810 eV Å². Here and below, physical constants are CODATA's. V1 is the highest filled band and C1 the lowest empty one. Here a transition counts as allowed if f reaches 0.05 along some axis, as forbidden if it stays under 0.001, and as weak in between. These are the lowest at the points of the further run, among those from at most the 11 highest filled bands to at most the 7 lowest empty ones, with r²SCAN+rVV10's own energies.

At (-0.1, 0.125, 0):

| ΔE (eV) | From | To | r² along x, y, z (Å²) | f along x | f along y | f along z | Kind |
| --- | --- | --- | --- | --- | --- | --- | --- |
| 2.358 | V1 (F p 55% and Hg d 38%) | C1 (Hg s 41%, F p 31%, Hg d 13% and F s 11%) | 0.0137, 0.1358, 0.1068 | 0.0085 | 0.0840 | 0.0661 | allowed |
| 2.416 | V2 (F p 55% and Hg d 35%) | C1 (Hg s 41%, F p 31%, Hg d 13% and F s 11%) | 0.0419, 0.2946, 0.0235 | 0.0266 | 0.1868 | 0.0149 | allowed |
| 2.455 | V3 (Xe p 57% and F p 42%) | C1 (Hg s 41%, F p 31%, Hg d 13% and F s 11%) | 0.0001, 0.0004, 0.0007 | 0.0001 | 0.0003 | 0.0005 | forbidden |
| 2.492 | V4 (F p 51%, Hg d 25% and Xe p 18%) | C1 (Hg s 41%, F p 31%, Hg d 13% and F s 11%) | 0.0196, 0.0416, 0.0357 | 0.0128 | 0.0272 | 0.0234 | weak |
| 2.501 | V5 (F p 45% and Xe p 44%) | C1 (Hg s 41%, F p 31%, Hg d 13% and F s 11%) | 0.0058, 0.0001, 0.0098 | 0.0038 | 0.0001 | 0.0064 | weak |
| 2.545 | V6 (F p 53% and Hg d 32%) | C1 (Hg s 41%, F p 31%, Hg d 13% and F s 11%) | 0.0290, 0.0580, 0.0205 | 0.0193 | 0.0387 | 0.0137 | weak |
| 2.567 | V7 (Xe p 52% and F p 43%) | C1 (Hg s 41%, F p 31%, Hg d 13% and F s 11%) | 0.0011, 0.0054, 0.0018 | 0.0008 | 0.0036 | 0.0012 | weak |
| 2.642 | V8 (F p 48%, Xe p 35% and Hg d 15%) | C1 (Hg s 41%, F p 31%, Hg d 13% and F s 11%) | 0.0054, 0.0046, 0.0036 | 0.0037 | 0.0032 | 0.0025 | weak |
| 2.659 | V9 (F p 50%, Xe p 31% and Hg d 17%) | C1 (Hg s 41%, F p 31%, Hg d 13% and F s 11%) | 0.0027, 0.0192, 0.0072 | 0.0019 | 0.0134 | 0.0050 | weak |
| 2.666 | V10 (Xe p 48% and F p 45%) | C1 (Hg s 41%, F p 31%, Hg d 13% and F s 11%) | 0.0006, 0.0048, 0.0002 | 0.0004 | 0.0034 | 0.0002 | weak |
| 2.698 | V11 (Xe p 51% and F p 45%) | C1 (Hg s 41%, F p 31%, Hg d 13% and F s 11%) | 0.0022, 0.0078, 0.0006 | 0.0016 | 0.0056 | 0.0004 | weak |
| 2.782 | V1 (F p 55% and Hg d 38%) | C2 (F p 36%, Xe p 22% and Hg s 22%) | 0.0421, 0.0829, 0.0198 | 0.0307 | 0.0605 | 0.0144 | allowed |

At (0, 0.5, 0):

| ΔE (eV) | From | To | r² along x, y, z (Å²) | f along x | f along y | f along z | Kind |
| --- | --- | --- | --- | --- | --- | --- | --- |
| 3.322 | V1 (F p 56% and Hg d 35%) | C1 (Xe p 52% and F p 40%) | 0.0000, 0.0263, 0.0000 | 0.0000 | 0.0229 | 0.0000 | weak |
| 3.332 | V2 (F p 56% and Hg d 34%) | C1 (Xe p 52% and F p 40%) | 0.0000, 0.0000, 0.0000 | 0.0000 | 0.0000 | 0.0000 | forbidden |
| 3.338 | V1 (F p 56% and Hg d 35%) | C2 (Xe p 52% and F p 40%) | 0.0000, 0.0000, 0.0000 | 0.0000 | 0.0000 | 0.0000 | forbidden |
| 3.348 | V2 (F p 56% and Hg d 34%) | C2 (Xe p 52% and F p 40%) | 0.0000, 0.0269, 0.0000 | 0.0000 | 0.0237 | 0.0000 | weak |
| 3.409 | V1 (F p 56% and Hg d 35%) | C3 (Xe p 53% and F p 39%) | 0.0000, 0.0006, 0.0001 | 0.0000 | 0.0005 | 0.0001 | forbidden |
| 3.419 | V2 (F p 56% and Hg d 34%) | C3 (Xe p 53% and F p 39%) | 0.0000, 0.0007, 0.0000 | 0.0000 | 0.0006 | 0.0000 | forbidden |
| 3.425 | V1 (F p 56% and Hg d 35%) | C4 (Xe p 53% and F p 39%) | 0.0000, 0.0003, 0.0001 | 0.0000 | 0.0003 | 0.0001 | forbidden |
| 3.435 | V2 (F p 56% and Hg d 34%) | C4 (Xe p 53% and F p 39%) | 0.0000, 0.0001, 0.0001 | 0.0000 | 0.0001 | 0.0001 | forbidden |
| 3.447 | V3 (F p 57% and Hg d 41%) | C1 (Xe p 52% and F p 40%) | 0.0059, 0.0000, 0.0129 | 0.0053 | 0.0000 | 0.0117 | weak |
| 3.462 | V1 (F p 56% and Hg d 35%) | C5 (Xe p 52% and F p 40%) | 0.0000, 0.0007, 0.0002 | 0.0000 | 0.0006 | 0.0002 | forbidden |
| 3.463 | V3 (F p 57% and Hg d 41%) | C2 (Xe p 52% and F p 40%) | 0.0000, 0.0002, 0.0000 | 0.0000 | 0.0002 | 0.0000 | forbidden |
| 3.472 | V1 (F p 56% and Hg d 35%) | C6 (Xe p 52% and F p 40%) | 0.0000, 0.0004, 0.0002 | 0.0000 | 0.0004 | 0.0002 | forbidden |

At Γ:

| ΔE (eV) | From | To | r² along x, y, z (Å²) | f along x | f along y | f along z | Kind |
| --- | --- | --- | --- | --- | --- | --- | --- |
| 1.980 | V1 (Xe p 61% and F p 39%) | C1 (Hg s 39%, F p 28%, Hg d 19% and F s 11%) | 0.0000, 0.0000, 0.0002 | 0.0000 | 0.0000 | 0.0001 | forbidden |
| 2.015 | V2 (F p 51%, Hg d 30% and Xe p 13%) | C1 (Hg s 39%, F p 28%, Hg d 19% and F s 11%) | 0.0093, 0.0000, 0.0553 | 0.0049 | 0.0000 | 0.0293 | weak |
| 2.022 | V3 (Xe p 47% and F p 43%) | C1 (Hg s 39%, F p 28%, Hg d 19% and F s 11%) | 0.0073, 0.0000, 0.0183 | 0.0039 | 0.0000 | 0.0097 | weak |
| 2.050 | V4 (Xe p 58% and F p 42%) | C1 (Hg s 39%, F p 28%, Hg d 19% and F s 11%) | 0.0000, 0.0001, 0.0000 | 0.0000 | 0.0001 | 0.0000 | forbidden |
| 2.084 | V5 (Xe p 58% and F p 39%) | C1 (Hg s 39%, F p 28%, Hg d 19% and F s 11%) | 0.0014, 0.0000, 0.0197 | 0.0008 | 0.0000 | 0.0107 | weak |
| 2.093 | V6 (Xe p 57% and F p 42%) | C1 (Hg s 39%, F p 28%, Hg d 19% and F s 11%) | 0.0000, 0.0136, 0.0000 | 0.0000 | 0.0075 | 0.0000 | weak |
| 2.114 | V7 (F p 57% and Hg d 33%) | C1 (Hg s 39%, F p 28%, Hg d 19% and F s 11%) | 0.0238, 0.0000, 0.0265 | 0.0132 | 0.0000 | 0.0147 | weak |
| 2.126 | V8 (F p 52% and Hg d 33%) | C1 (Hg s 39%, F p 28%, Hg d 19% and F s 11%) | 0.0087, 0.0000, 0.0880 | 0.0049 | 0.0000 | 0.0491 | weak |
| 2.154 | V9 (Xe p 54% and F p 43%) | C1 (Hg s 39%, F p 28%, Hg d 19% and F s 11%) | 0.0000, 0.0000, 0.0000 | 0.0000 | 0.0000 | 0.0000 | forbidden |
| 2.178 | V10 (Xe p 50% and F p 40%) | C1 (Hg s 39%, F p 28%, Hg d 19% and F s 11%) | 0.0124, 0.0000, 0.0002 | 0.0071 | 0.0000 | 0.0001 | weak |
| 2.185 | V11 (F p 53% and Hg d 30%) | C1 (Hg s 39%, F p 28%, Hg d 19% and F s 11%) | 0.0019, 0.0000, 0.1703 | 0.0011 | 0.0000 | 0.0976 | allowed |
| 2.505 | V1 (Xe p 61% and F p 39%) | C2 (F p 34%, Hg s 28%, Xe p 13% and Hg d 13%) | 0.0036, 0.0000, 0.0000 | 0.0024 | 0.0000 | 0.0000 | weak |

The lowest transition, at Γ, goes from Xe p 61% and F p 39% to Hg s 39%, F p 28%, Hg d 19% and F s 11%. It is forbidden. The lowest allowed one at the points listed lies 0.205 eV higher, at Γ.

#### The spectrum

These are rows of VASP's imaginary part, every 0.1 eV and then every 0.5, on the 5×4×1 mesh, from just under the gap, before any shift.

```
  frequency dependent IMAGINARY DIELECTRIC FUNCTION (independent particle, no local field effects) density-density
     E(ev)      X         Y         Z
    1.700000    0.000000    0.000000    0.000000
    1.800000    0.000000    0.000000    0.000000
    1.900000    0.000000    0.000000    0.000000
    2.000000    0.000000    0.000001    0.000000
    2.100000    0.000026    0.000249    0.000183
    2.200000    0.001999    0.018296    0.011859
    2.300000    0.027795    0.227940    0.109457
    2.400000    0.086529    0.556778    0.175905
    2.500000    0.095882    0.340452    0.118896
    2.600000    0.054653    0.133660    0.060561
    2.700000    0.048419    0.141735    0.058493
    2.800000    0.087133    0.188236    0.082990
    2.900000    0.076122    0.161811    0.117702
    3.000000    0.065308    0.138907    0.140897
    3.100000    0.095052    0.134620    0.155331
    3.200000    0.136149    0.247980    0.188137
    3.300000    0.192921    0.269507    0.373182
    3.400000    0.231106    0.229969    0.580069
    3.500000    0.228568    0.290811    0.410087
    3.600000    0.215988    0.300922    0.435594
    3.700000    0.270705    0.320745    0.681956
    3.800000    0.240705    0.339417    0.706619
    3.900000    0.288543    0.301115    0.564642
    4.000000    0.464770    0.359995    0.503954
    4.100000    0.509710    0.581777    0.513295
    4.200000    0.557055    0.688546    0.772864
    4.300000    0.561645    0.524805    1.347587
    4.400000    0.679230    0.482439    1.955305
    4.500000    0.458891    0.442107    2.187149
    4.600000    0.533563    0.465142    1.701532
    4.700000    0.743753    0.471279    1.688510
    4.800000    0.710085    0.488573    1.677245
    4.900000    0.721695    0.545530    1.589561
    5.000000    0.806445    0.812115    1.661256
    5.100000    0.733636    0.776026    2.115164
    5.200000    0.717542    0.601304    3.699652
    5.300000    0.704611    0.543439    7.251621
    5.400000    0.807333    0.850617    9.029409
    5.500000    1.110851    1.175247    6.841003
    5.600000    1.220337    1.168083    8.552772
    5.700000    1.090504    1.078449   17.317091
    5.800000    1.006982    0.873469   25.534127
    5.900000    0.975144    0.591324   24.923880
    6.000000    0.931206    0.524767   19.083316
    6.100000    0.798141    0.556402   15.668752
    6.200000    0.788896    0.511348   12.750060
    6.300000    0.741350    0.404801   11.110901
    6.400000    0.789906    0.310441   10.003114
    6.500000    0.767985    0.381868    8.755300
    6.600000    0.647848    0.384342    6.447438
    6.700000    0.556956    0.302864    5.141687
    6.800000    0.573239    0.311033    4.556530
    6.900000    0.725913    0.309005    3.608498
    7.000000    0.909675    0.296181    2.118625
    7.100000    0.862038    0.334980    1.650320
    7.200000    0.785254    0.412155    1.457702
    7.300000    0.888096    0.470675    1.379693
    7.400000    0.864437    0.477412    1.279836
    7.500000    0.797883    0.355585    1.331362
    7.600000    0.932059    0.357140    1.448495
    7.700000    1.186837    0.388963    1.290645
    7.800000    1.289787    0.355029    0.956144
    7.900000    1.050392    0.364700    0.879883
    8.000000    0.815226    0.369870    0.865816
    8.100000    0.694504    0.334889    1.004311
    8.200000    0.652543    0.327312    0.889006
    8.300000    0.638965    0.316222    0.653992
    8.400000    0.710056    0.356934    0.581207
    8.500000    0.755774    0.455402    0.426567
    8.600000    0.744479    0.554445    0.348477
    8.700000    0.646021    0.499105    0.305765
    8.800000    0.724035    0.483581    0.356996
    8.900000    0.641503    0.528044    0.365199
    9.000000    0.659038    0.508020    0.371888
    9.100000    0.738846    0.467877    0.434622
    9.200000    0.831016    0.616161    0.444187
    9.300000    0.910597    0.794062    0.504666
    9.400000    1.039651    0.807795    0.537432
    9.500000    1.178759    1.214404    0.528576
    9.600000    2.114079    1.733581    0.395789
    9.700000    2.228014    1.593686    0.375301
    9.800000    2.033481    1.348340    0.399400
    9.900000    2.341493    1.403224    0.362594
   10.000000    3.131172    1.700216    0.347787
   10.100000    3.720978    1.988192    0.464746
   10.200000    3.619253    2.573805    0.642702
   10.300000    2.420555    3.915336    0.610399
   10.400000    1.645834    4.703439    0.509045
   10.500000    1.262186    2.704468    0.525137
   10.600000    1.152949    1.546503    0.510060
   10.700000    1.222838    1.398152    0.437331
   10.800000    1.685162    1.738313    0.486534
   10.900000    1.856558    1.792364    0.524296
   11.000000    1.549623    1.617194    0.533496
   11.100000    1.392196    1.390932    0.566876
   11.200000    1.277967    1.448075    0.558607
   11.300000    1.190641    1.662498    0.708839
   11.400000    1.553976    2.166427    0.849905
   11.500000    1.890369    2.114951    0.977445
   11.600000    1.776012    1.887978    1.065772
   11.700000    1.835446    2.068591    1.018661
   11.800000    2.574086    2.304163    1.149867
   11.900000    3.188355    2.238274    2.119975
   12.000000    2.970426    2.047313    3.457040
   12.500000    3.546186    4.445603    4.265532
   13.000000    5.165803    3.161730    3.483806
   13.500000    1.858406    2.053025    2.859968
   14.000000    2.638294    2.412937    5.482080
   14.500000    1.643881    1.413518    3.054125
   15.000000    1.547968    1.333715    1.180049
   15.500000    1.666985    1.976119    1.861604
   16.000000    1.551044    1.439224    1.117780
   16.500000    1.100743    1.170211    0.812323
   17.000000    1.225116    1.201121    0.597119
   17.500000    1.111338    1.487653    0.678983
   18.000000    1.327729    1.265109    1.269836
   18.500000    1.088528    1.287580    0.540956
   19.000000    0.839608    1.193383    0.573973
   19.500000    1.187676    1.362083    0.659731
   20.000000    1.534938    1.141284    0.569976
   20.500000    0.700966    1.004341    0.482901
   21.000000    1.049306    1.022528    0.499931
   21.500000    0.740780    0.767733    0.502205
   22.000000    0.723784    0.780220    0.535101
   22.500000    0.733151    0.778069    0.609005
   23.000000    0.654716    0.689610    0.627222
   23.500000    0.732418    0.653392    0.737008
```

Every transition under 30 eV was moved up by the 1.265 eV that brings the gap to HSE06's, with its dipole kept, and ε₁ was found again. That takes the mean static permittivity from 3.19 to 2.89, with principal values from 2.31 to 3.99.

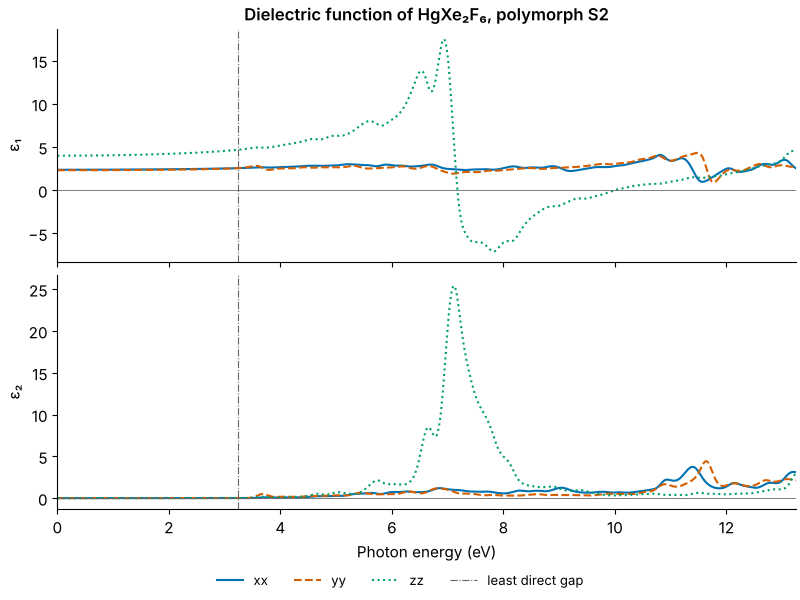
The real (top) and imaginary (bottom) diagonal parts of the dielectric tensor from independent transitions in r²SCAN+rVV10, moved up by 1.26 eV to HSE06's gap, smoothed by 0.05 eV.

The table gives the tensor that results, in the axes above, each value as a mean over 0.02 eV. The complex index is n + ik = √ε, the absorption coefficient is α = 4πk/λ, and the reflectance face on is |(√ε − 1)/(√ε + 1)|². In the table n, k and α are those of the mean of the tensor's diagonal, and R is the mean over its three principal polarisations.

| Energy (eV) | ε₁ xx | ε₁ yy | ε₁ zz | ε₁ xz | ε₁ yz | ε₂ xx | ε₂ yy | ε₂ zz | ε₂ xz | ε₂ yz | n | k | α (1/µm) | R (%) |
| --- | --- | --- | --- | --- | --- | --- | --- | --- | --- | --- | --- | --- | --- | --- |
| 0.0 | 2.36 | 2.31 | 3.99 | 0.02 | 0.01 | 0.00 | 0.00 | 0.00 | 0.00 | 0.00 | 1.699 | 0.000 | 0.00 | 6.6 |
| 0.5 | 2.37 | 2.31 | 4.00 | 0.02 | 0.01 | 0.00 | 0.00 | 0.00 | 0.00 | 0.00 | 1.701 | 0.000 | 0.00 | 6.6 |
| 1.0 | 2.38 | 2.32 | 4.04 | 0.02 | 0.01 | 0.00 | 0.00 | 0.00 | 0.00 | 0.00 | 1.706 | 0.000 | 0.00 | 6.7 |
| 1.5 | 2.39 | 2.34 | 4.10 | 0.02 | 0.01 | 0.00 | 0.00 | 0.00 | 0.00 | 0.00 | 1.716 | 0.000 | 0.00 | 6.8 |
| 2.0 | 2.42 | 2.37 | 4.20 | 0.02 | 0.01 | 0.00 | 0.00 | 0.00 | 0.00 | 0.00 | 1.731 | 0.000 | 0.00 | 7.0 |
| 2.3 | 2.44 | 2.39 | 4.28 | 0.02 | 0.01 | 0.00 | 0.00 | 0.00 | 0.00 | 0.00 | 1.742 | 0.000 | 0.00 | 7.2 |
| 2.4 | 2.45 | 2.40 | 4.31 | 0.02 | 0.01 | 0.00 | 0.00 | 0.00 | 0.00 | 0.00 | 1.747 | 0.000 | 0.00 | 7.2 |
| 2.5 | 2.45 | 2.41 | 4.34 | 0.02 | 0.01 | 0.00 | 0.00 | 0.00 | 0.00 | 0.00 | 1.752 | 0.000 | 0.00 | 7.3 |
| 2.6 | 2.46 | 2.42 | 4.37 | 0.02 | 0.01 | 0.00 | 0.00 | 0.00 | 0.00 | 0.00 | 1.757 | 0.000 | 0.00 | 7.4 |
| 2.7 | 2.47 | 2.43 | 4.41 | 0.02 | 0.01 | 0.00 | 0.00 | 0.00 | 0.00 | 0.00 | 1.762 | 0.000 | 0.00 | 7.4 |
| 2.8 | 2.48 | 2.45 | 4.45 | 0.02 | 0.01 | 0.00 | 0.00 | 0.00 | 0.00 | 0.00 | 1.769 | 0.000 | 0.00 | 7.5 |
| 2.9 | 2.50 | 2.47 | 4.49 | 0.02 | 0.01 | 0.00 | 0.00 | 0.00 | 0.00 | 0.00 | 1.775 | 0.000 | 0.00 | 7.6 |
| 3.0 | 2.51 | 2.48 | 4.54 | 0.02 | 0.01 | 0.00 | 0.00 | 0.00 | 0.00 | 0.00 | 1.782 | 0.000 | 0.00 | 7.7 |
| 3.1 | 2.52 | 2.51 | 4.59 | 0.02 | 0.01 | 0.00 | 0.00 | 0.00 | 0.00 | 0.00 | 1.791 | 0.000 | 0.00 | 7.8 |
| 3.2 | 2.54 | 2.54 | 4.64 | 0.02 | 0.01 | 0.00 | 0.00 | 0.00 | 0.00 | 0.00 | 1.800 | 0.000 | 0.00 | 8.0 |
| 3.3 | 2.56 | 2.58 | 4.71 | 0.02 | 0.01 | 0.00 | 0.00 | 0.00 | 0.00 | 0.00 | 1.811 | 0.000 | 0.00 | 8.1 |
| 3.4 | 2.58 | 2.64 | 4.79 | 0.02 | 0.01 | 0.00 | 0.00 | 0.00 | 0.00 | 0.00 | 1.827 | 0.000 | 0.01 | 8.3 |
| 3.5 | 2.62 | 2.78 | 4.90 | 0.01 | 0.01 | 0.01 | 0.05 | 0.03 | 0.00 | 0.00 | 1.853 | 0.008 | 0.28 | 8.7 |
| 3.6 | 2.66 | 2.86 | 4.95 | 0.01 | 0.01 | 0.05 | 0.36 | 0.15 | -0.01 | 0.00 | 1.869 | 0.050 | 1.81 | 9.0 |
| 3.7 | 2.64 | 2.48 | 4.90 | 0.01 | 0.01 | 0.10 | 0.54 | 0.16 | -0.01 | 0.00 | 1.829 | 0.073 | 2.72 | 8.5 |
| 3.8 | 2.60 | 2.31 | 4.94 | 0.02 | 0.01 | 0.09 | 0.25 | 0.10 | -0.02 | 0.00 | 1.812 | 0.041 | 1.56 | 8.1 |
| 3.9 | 2.63 | 2.44 | 5.05 | 0.02 | 0.01 | 0.04 | 0.12 | 0.05 | -0.01 | 0.00 | 1.836 | 0.019 | 0.76 | 8.4 |
| 4.0 | 2.68 | 2.52 | 5.17 | 0.02 | 0.01 | 0.06 | 0.17 | 0.07 | -0.02 | 0.00 | 1.860 | 0.027 | 1.10 | 8.7 |
| 4.1 | 2.68 | 2.50 | 5.28 | 0.03 | 0.01 | 0.09 | 0.17 | 0.09 | -0.03 | 0.00 | 1.868 | 0.031 | 1.29 | 8.8 |
| 4.2 | 2.70 | 2.52 | 5.39 | 0.04 | 0.01 | 0.07 | 0.16 | 0.13 | -0.02 | 0.00 | 1.881 | 0.032 | 1.37 | 9.0 |
| 4.3 | 2.75 | 2.56 | 5.49 | 0.04 | 0.01 | 0.07 | 0.12 | 0.14 | -0.01 | 0.00 | 1.897 | 0.030 | 1.30 | 9.2 |
| 4.4 | 2.79 | 2.66 | 5.63 | 0.03 | 0.01 | 0.11 | 0.17 | 0.16 | -0.01 | 0.00 | 1.923 | 0.038 | 1.69 | 9.6 |
| 4.5 | 2.83 | 2.64 | 5.84 | 0.01 | 0.01 | 0.15 | 0.28 | 0.23 | -0.03 | 0.00 | 1.942 | 0.056 | 2.57 | 9.8 |
| 4.6 | 2.83 | 2.59 | 5.97 | 0.03 | 0.01 | 0.21 | 0.24 | 0.49 | -0.05 | 0.00 | 1.950 | 0.080 | 3.75 | 9.9 |
| 4.7 | 2.81 | 2.65 | 5.82 | 0.06 | 0.02 | 0.24 | 0.25 | 0.53 | -0.05 | 0.00 | 1.941 | 0.088 | 4.17 | 9.8 |
| 4.8 | 2.81 | 2.64 | 5.99 | 0.06 | 0.02 | 0.22 | 0.30 | 0.38 | -0.01 | 0.00 | 1.955 | 0.077 | 3.72 | 10.0 |
| 4.9 | 2.87 | 2.65 | 6.28 | 0.00 | 0.02 | 0.23 | 0.30 | 0.50 | -0.03 | 0.00 | 1.984 | 0.087 | 4.34 | 10.4 |
| 5.0 | 2.86 | 2.66 | 6.31 | 0.03 | 0.02 | 0.27 | 0.34 | 0.74 | -0.10 | 0.00 | 1.989 | 0.113 | 5.74 | 10.5 |
| 5.1 | 2.92 | 2.64 | 6.26 | 0.06 | 0.02 | 0.24 | 0.33 | 0.66 | -0.09 | 0.00 | 1.988 | 0.104 | 5.36 | 10.5 |
| 5.2 | 3.03 | 2.72 | 6.47 | 0.11 | 0.02 | 0.37 | 0.30 | 0.55 | -0.18 | 0.00 | 2.021 | 0.101 | 5.30 | 10.9 |
| 5.3 | 2.97 | 2.84 | 6.81 | 0.30 | 0.02 | 0.48 | 0.43 | 0.47 | -0.10 | 0.00 | 2.053 | 0.112 | 6.00 | 11.4 |
| 5.4 | 2.94 | 2.75 | 7.31 | 0.27 | 0.02 | 0.53 | 0.66 | 0.58 | 0.09 | 0.00 | 2.086 | 0.141 | 7.72 | 11.8 |
| 5.5 | 2.89 | 2.51 | 7.80 | 0.15 | 0.02 | 0.54 | 0.63 | 0.92 | 0.13 | 0.00 | 2.104 | 0.166 | 9.26 | 11.8 |
| 5.6 | 2.91 | 2.50 | 8.05 | 0.12 | 0.03 | 0.61 | 0.50 | 1.59 | 0.11 | 0.00 | 2.129 | 0.211 | 12.00 | 12.1 |
| 5.7 | 2.73 | 2.53 | 7.84 | 0.08 | 0.03 | 0.62 | 0.46 | 2.13 | 0.11 | 0.00 | 2.104 | 0.254 | 14.68 | 11.9 |
| 5.8 | 2.85 | 2.58 | 7.36 | 0.06 | 0.03 | 0.43 | 0.44 | 2.06 | 0.05 | 0.01 | 2.078 | 0.235 | 13.84 | 11.7 |
| 5.9 | 3.00 | 2.60 | 7.71 | 0.14 | 0.03 | 0.62 | 0.48 | 1.62 | 0.07 | 0.01 | 2.117 | 0.214 | 12.79 | 12.1 |
| 6.0 | 2.87 | 2.64 | 8.15 | 0.06 | 0.03 | 0.75 | 0.46 | 1.70 | 0.19 | 0.01 | 2.146 | 0.226 | 13.74 | 12.4 |
| 6.1 | 2.83 | 2.70 | 8.61 | -0.06 | 0.03 | 0.70 | 0.50 | 1.65 | 0.09 | 0.01 | 2.182 | 0.218 | 13.45 | 12.8 |
| 6.2 | 2.85 | 2.81 | 9.37 | 0.00 | 0.04 | 0.77 | 0.65 | 1.58 | -0.02 | 0.01 | 2.249 | 0.222 | 13.96 | 13.5 |
| 6.3 | 2.73 | 2.61 | 10.57 | 0.06 | 0.04 | 0.80 | 0.83 | 1.76 | 0.00 | 0.01 | 2.316 | 0.244 | 15.59 | 14.1 |
| 6.4 | 2.74 | 2.46 | 12.25 | 0.09 | 0.05 | 0.71 | 0.71 | 2.50 | -0.01 | 0.02 | 2.427 | 0.268 | 17.41 | 14.7 |
| 6.5 | 2.79 | 2.53 | 14.01 | 0.12 | 0.04 | 0.72 | 0.55 | 4.76 | 0.05 | 0.03 | 2.568 | 0.391 | 25.75 | 16.0 |
| 6.6 | 2.88 | 2.79 | 13.40 | 0.10 | 0.05 | 0.72 | 0.62 | 8.35 | 0.06 | 0.02 | 2.597 | 0.622 | 41.61 | 17.3 |
| 6.7 | 3.00 | 2.81 | 10.73 | 0.09 | 0.05 | 0.90 | 0.99 | 8.37 | 0.12 | 0.05 | 2.450 | 0.699 | 47.45 | 17.1 |
| 6.8 | 2.86 | 2.50 | 13.04 | -0.02 | 0.05 | 1.19 | 1.19 | 6.76 | 0.05 | 0.05 | 2.547 | 0.598 | 41.19 | 17.2 |
| 6.9 | 2.56 | 2.23 | 17.85 | 0.09 | 0.06 | 1.19 | 1.14 | 10.87 | -0.07 | 0.08 | 2.853 | 0.771 | 53.92 | 18.9 |
| 7.0 | 2.46 | 2.01 | 16.67 | 0.23 | 0.01 | 1.05 | 1.03 | 20.86 | 0.03 | 0.10 | 2.953 | 1.295 | 91.85 | 20.6 |
| 7.1 | 2.43 | 1.88 | 6.84 | 0.17 | -0.01 | 0.99 | 0.77 | 26.57 | 0.19 | 0.09 | 2.633 | 1.794 | 129.07 | 21.8 |
| 7.2 | 2.39 | 1.99 | -2.53 | 0.06 | -0.03 | 0.97 | 0.55 | 22.91 | 0.16 | 0.08 | 2.096 | 1.943 | 141.76 | 22.6 |
| 7.3 | 2.31 | 2.11 | -4.85 | 0.09 | -0.03 | 0.88 | 0.54 | 17.53 | 0.12 | 0.06 | 1.757 | 1.797 | 132.95 | 22.5 |
| 7.4 | 2.38 | 2.10 | -5.87 | 0.12 | -0.03 | 0.78 | 0.55 | 14.65 | 0.20 | 0.06 | 1.562 | 1.704 | 127.83 | 22.6 |
| 7.5 | 2.39 | 2.08 | -6.04 | 0.00 | -0.04 | 0.78 | 0.48 | 12.03 | 0.24 | 0.05 | 1.403 | 1.578 | 119.99 | 22.5 |
| 7.6 | 2.44 | 2.11 | -5.98 | -0.06 | -0.04 | 0.75 | 0.36 | 10.72 | 0.14 | 0.04 | 1.322 | 1.491 | 114.87 | 22.5 |
| 7.7 | 2.43 | 2.25 | -6.42 | -0.02 | -0.04 | 0.80 | 0.33 | 9.58 | 0.10 | 0.03 | 1.232 | 1.449 | 113.05 | 23.2 |
| 7.8 | 2.35 | 2.27 | -7.23 | -0.02 | -0.04 | 0.73 | 0.41 | 7.99 | 0.10 | 0.03 | 1.072 | 1.421 | 112.31 | 24.3 |
| 7.9 | 2.40 | 2.24 | -6.79 | -0.01 | -0.04 | 0.60 | 0.34 | 5.83 | 0.07 | 0.02 | 0.908 | 1.242 | 99.46 | 25.0 |
| 8.0 | 2.55 | 2.33 | -5.99 | 0.02 | -0.04 | 0.55 | 0.30 | 4.94 | 0.07 | 0.02 | 0.893 | 1.081 | 87.62 | 25.0 |
| 8.1 | 2.71 | 2.37 | -5.87 | 0.03 | -0.04 | 0.61 | 0.31 | 4.43 | 0.06 | 0.02 | 0.877 | 1.016 | 83.37 | 25.7 |
| 8.2 | 2.77 | 2.42 | -5.88 | 0.10 | -0.04 | 0.81 | 0.30 | 2.93 | 0.08 | 0.01 | 0.753 | 0.893 | 74.19 | 28.4 |
| 8.3 | 2.62 | 2.49 | -4.71 | 0.07 | -0.03 | 0.93 | 0.30 | 1.88 | 0.17 | 0.01 | 0.768 | 0.675 | 56.77 | 29.2 |
| 8.4 | 2.55 | 2.56 | -3.82 | 0.04 | -0.03 | 0.80 | 0.36 | 1.57 | 0.15 | 0.00 | 0.849 | 0.538 | 45.77 | 28.4 |
| 8.5 | 2.66 | 2.56 | -3.14 | 0.04 | -0.02 | 0.83 | 0.44 | 1.44 | 0.20 | 0.00 | 0.957 | 0.471 | 40.56 | 27.4 |
| 8.6 | 2.60 | 2.52 | -2.69 | -0.03 | -0.02 | 0.91 | 0.49 | 1.34 | 0.22 | 0.00 | 1.007 | 0.452 | 39.43 | 26.4 |
| 8.7 | 2.58 | 2.44 | -2.23 | -0.08 | -0.02 | 0.82 | 0.44 | 1.29 | 0.18 | 0.00 | 1.046 | 0.406 | 35.82 | 24.6 |
| 8.8 | 2.72 | 2.51 | -1.92 | -0.07 | -0.02 | 0.82 | 0.34 | 1.35 | 0.12 | 0.00 | 1.116 | 0.375 | 33.49 | 23.0 |
| 8.9 | 2.80 | 2.58 | -1.85 | -0.04 | -0.02 | 1.02 | 0.38 | 1.45 | 0.15 | 0.00 | 1.160 | 0.410 | 37.00 | 22.4 |
| 9.0 | 2.64 | 2.57 | -1.86 | -0.07 | -0.02 | 1.25 | 0.37 | 1.14 | 0.14 | 0.00 | 1.133 | 0.407 | 37.12 | 24.4 |
| 9.1 | 2.32 | 2.62 | -1.51 | -0.07 | -0.02 | 1.23 | 0.35 | 0.92 | 0.14 | 0.00 | 1.132 | 0.369 | 34.04 | 23.8 |
| 9.2 | 2.19 | 2.66 | -1.23 | -0.09 | -0.01 | 0.95 | 0.37 | 0.86 | 0.11 | 0.00 | 1.144 | 0.317 | 29.57 | 22.0 |
| 9.3 | 2.27 | 2.68 | -0.96 | -0.04 | -0.01 | 0.76 | 0.36 | 0.91 | 0.10 | 0.00 | 1.188 | 0.284 | 26.81 | 19.1 |
| 9.4 | 2.40 | 2.74 | -0.96 | -0.06 | -0.01 | 0.67 | 0.33 | 1.01 | 0.16 | 0.00 | 1.212 | 0.276 | 26.27 | 18.4 |
| 9.5 | 2.51 | 2.80 | -0.99 | -0.11 | -0.01 | 0.65 | 0.33 | 0.79 | 0.16 | 0.00 | 1.225 | 0.241 | 23.17 | 20.8 |
| 9.6 | 2.63 | 2.90 | -0.77 | -0.14 | -0.01 | 0.65 | 0.32 | 0.63 | 0.13 | 0.00 | 1.278 | 0.208 | 20.26 | 20.9 |
| 9.7 | 2.69 | 3.01 | -0.64 | -0.14 | -0.01 | 0.75 | 0.39 | 0.53 | 0.09 | 0.00 | 1.316 | 0.211 | 20.78 | 21.2 |
| 9.8 | 2.67 | 3.05 | -0.43 | -0.14 | -0.01 | 0.76 | 0.50 | 0.40 | 0.09 | 0.00 | 1.343 | 0.206 | 20.48 | 20.8 |
| 9.9 | 2.66 | 2.98 | -0.22 | -0.15 | -0.01 | 0.71 | 0.55 | 0.33 | 0.07 | 0.00 | 1.358 | 0.194 | 19.48 | 18.0 |
| 10.0 | 2.82 | 3.03 | 0.02 | -0.14 | -0.01 | 0.65 | 0.47 | 0.31 | 0.04 | 0.00 | 1.408 | 0.169 | 17.15 | 12.9 |
| 10.1 | 2.84 | 3.13 | 0.17 | -0.12 | -0.01 | 0.72 | 0.49 | 0.38 | 0.02 | 0.00 | 1.442 | 0.184 | 18.82 | 9.6 |
| 10.2 | 2.96 | 3.17 | 0.29 | -0.10 | -0.01 | 0.63 | 0.53 | 0.34 | 0.02 | 0.00 | 1.473 | 0.170 | 17.58 | 8.2 |
| 10.3 | 3.13 | 3.26 | 0.47 | -0.09 | -0.01 | 0.68 | 0.49 | 0.40 | 0.04 | 0.00 | 1.521 | 0.172 | 17.96 | 7.2 |
| 10.4 | 3.26 | 3.47 | 0.54 | -0.11 | -0.01 | 0.78 | 0.50 | 0.44 | 0.04 | 0.00 | 1.568 | 0.184 | 19.39 | 7.4 |
| 10.5 | 3.37 | 3.62 | 0.64 | -0.11 | -0.01 | 0.85 | 0.71 | 0.47 | 0.05 | 0.00 | 1.609 | 0.211 | 22.42 | 7.5 |
| 10.6 | 3.53 | 3.64 | 0.70 | -0.15 | -0.01 | 0.97 | 0.78 | 0.51 | 0.03 | 0.00 | 1.637 | 0.231 | 24.78 | 7.8 |
| 10.7 | 3.69 | 3.93 | 0.74 | -0.12 | -0.01 | 1.04 | 0.90 | 0.54 | -0.03 | 0.00 | 1.687 | 0.245 | 26.52 | 8.4 |
| 10.8 | 4.20 | 4.02 | 0.72 | -0.08 | -0.01 | 1.45 | 1.46 | 0.48 | 0.00 | 0.00 | 1.756 | 0.322 | 35.30 | 9.5 |
| 10.9 | 3.78 | 3.57 | 0.85 | -0.11 | -0.01 | 2.32 | 1.72 | 0.37 | 0.02 | 0.00 | 1.709 | 0.431 | 47.57 | 9.3 |
| 11.0 | 3.31 | 3.36 | 1.00 | -0.11 | -0.01 | 2.10 | 1.49 | 0.39 | -0.01 | 0.00 | 1.648 | 0.403 | 44.90 | 8.2 |
| 11.1 | 3.49 | 3.57 | 1.08 | -0.09 | 0.00 | 2.06 | 1.32 | 0.39 | -0.02 | 0.00 | 1.689 | 0.373 | 41.94 | 8.4 |
| 11.2 | 3.78 | 3.88 | 1.19 | -0.08 | -0.01 | 2.53 | 1.49 | 0.35 | 0.00 | 0.00 | 1.767 | 0.412 | 46.79 | 9.5 |
| 11.3 | 3.40 | 4.01 | 1.39 | -0.11 | -0.01 | 3.40 | 1.81 | 0.37 | 0.00 | 0.00 | 1.790 | 0.520 | 59.53 | 10.9 |
| 11.4 | 2.31 | 4.20 | 1.52 | -0.10 | -0.01 | 3.90 | 2.16 | 0.54 | -0.04 | 0.00 | 1.752 | 0.627 | 72.45 | 12.3 |
| 11.5 | 1.04 | 4.41 | 1.45 | -0.07 | -0.01 | 3.20 | 2.90 | 0.66 | -0.03 | 0.00 | 1.661 | 0.679 | 79.16 | 13.0 |
| 11.6 | 0.94 | 3.63 | 1.41 | -0.09 | -0.01 | 2.08 | 4.53 | 0.56 | -0.01 | 0.00 | 1.598 | 0.747 | 87.88 | 12.3 |
| 11.7 | 1.29 | 1.08 | 1.54 | -0.11 | -0.01 | 1.48 | 4.13 | 0.50 | -0.04 | 0.00 | 1.364 | 0.747 | 88.64 | 11.0 |
| 11.8 | 1.73 | 0.85 | 1.62 | -0.08 | -0.01 | 1.20 | 2.12 | 0.54 | -0.08 | 0.00 | 1.284 | 0.501 | 59.86 | 7.2 |
| 11.9 | 2.13 | 1.67 | 1.67 | -0.03 | -0.01 | 1.15 | 1.41 | 0.48 | -0.06 | 0.00 | 1.399 | 0.363 | 43.73 | 5.2 |
| 12.0 | 2.53 | 2.30 | 1.85 | -0.04 | -0.01 | 1.33 | 1.48 | 0.44 | -0.03 | 0.00 | 1.534 | 0.353 | 42.97 | 6.4 |
| 12.1 | 2.50 | 2.37 | 1.99 | -0.04 | -0.01 | 1.84 | 1.80 | 0.51 | -0.04 | 0.00 | 1.575 | 0.440 | 53.93 | 7.8 |
| 12.2 | 2.09 | 2.23 | 2.08 | -0.03 | -0.01 | 1.75 | 1.74 | 0.52 | -0.03 | 0.00 | 1.524 | 0.439 | 54.23 | 7.4 |
| 12.3 | 2.14 | 2.26 | 2.22 | -0.04 | -0.01 | 1.47 | 1.53 | 0.54 | -0.02 | 0.00 | 1.535 | 0.385 | 47.97 | 6.9 |
| 12.4 | 2.29 | 2.56 | 2.36 | -0.03 | -0.01 | 1.37 | 1.39 | 0.57 | -0.02 | 0.00 | 1.589 | 0.349 | 43.83 | 7.0 |
| 12.5 | 2.47 | 2.86 | 2.59 | -0.05 | -0.01 | 1.21 | 1.50 | 0.59 | -0.01 | 0.00 | 1.658 | 0.333 | 42.15 | 7.7 |
| 12.6 | 2.92 | 3.09 | 2.77 | -0.06 | -0.01 | 1.29 | 1.85 | 0.78 | -0.04 | -0.01 | 1.751 | 0.373 | 47.59 | 9.2 |
| 12.7 | 3.09 | 2.81 | 2.88 | -0.04 | 0.00 | 1.71 | 2.22 | 0.87 | -0.04 | -0.01 | 1.770 | 0.453 | 58.26 | 10.3 |
| 12.8 | 2.90 | 2.59 | 3.03 | -0.03 | 0.00 | 1.88 | 2.00 | 1.03 | -0.04 | -0.01 | 1.749 | 0.468 | 60.77 | 10.3 |
| 12.9 | 3.03 | 2.82 | 3.12 | -0.01 | 0.00 | 1.73 | 1.94 | 1.06 | -0.01 | 0.00 | 1.785 | 0.442 | 57.74 | 10.4 |
| 13.0 | 3.53 | 2.92 | 3.49 | -0.04 | 0.00 | 2.03 | 2.17 | 1.02 | 0.02 | 0.00 | 1.879 | 0.463 | 61.00 | 11.9 |
| 13.1 | 3.46 | 2.76 | 4.25 | -0.09 | -0.01 | 2.89 | 2.32 | 1.35 | -0.01 | 0.00 | 1.950 | 0.561 | 74.51 | 14.0 |
| 13.2 | 2.70 | 2.69 | 4.65 | -0.07 | -0.02 | 3.20 | 2.14 | 2.64 | -0.07 | -0.01 | 1.952 | 0.682 | 91.26 | 15.2 |
| 13.5 | 3.31 | 3.86 | 2.89 | -0.04 | 0.02 | 2.50 | 2.85 | 3.62 | -0.04 | -0.02 | 1.981 | 0.755 | 103.37 | 16.4 |
| 14.0 | 1.94 | 1.60 | 1.69 | 0.01 | -0.01 | 4.10 | 3.65 | 3.70 | 0.03 | 0.00 | 1.723 | 1.108 | 157.20 | 20.2 |
| 14.5 | -0.36 | 0.11 | 1.82 | -0.05 | 0.00 | 2.11 | 4.88 | 3.38 | -0.04 | 0.00 | 1.418 | 1.220 | 179.28 | 24.4 |
| 15.0 | 0.94 | 0.89 | 1.37 | -0.02 | -0.02 | 3.02 | 3.97 | 2.27 | 0.00 | 0.01 | 1.472 | 1.049 | 159.45 | 18.1 |
| 15.5 | -0.17 | -0.31 | -1.74 | 0.02 | -0.01 | 1.84 | 1.96 | 7.20 | -0.06 | 0.00 | 1.225 | 1.496 | 235.06 | 29.5 |
| 16.0 | 0.43 | 0.36 | -1.97 | 0.01 | 0.00 | 1.59 | 1.36 | 1.46 | 0.01 | 0.00 | 0.751 | 0.978 | 158.58 | 27.0 |
| 16.5 | 0.75 | 0.86 | -0.60 | -0.01 | -0.01 | 1.29 | 1.01 | 1.16 | -0.01 | -0.01 | 0.879 | 0.657 | 109.87 | 15.1 |
| 17.0 | 0.34 | 0.10 | -0.84 | -0.02 | -0.01 | 1.20 | 1.68 | 1.12 | -0.02 | 0.01 | 0.777 | 0.858 | 147.82 | 22.6 |
| 17.5 | 0.14 | 0.42 | -0.45 | -0.05 | 0.00 | 1.29 | 1.18 | 1.06 | -0.01 | 0.02 | 0.778 | 0.755 | 133.97 | 18.2 |
| 18.0 | 0.40 | 0.52 | -0.37 | -0.01 | 0.00 | 0.92 | 0.96 | 0.68 | -0.04 | 0.00 | 0.727 | 0.586 | 106.99 | 16.4 |
| 18.5 | 0.51 | 0.75 | -0.01 | 0.00 | 0.00 | 1.05 | 1.06 | 0.57 | -0.03 | -0.01 | 0.838 | 0.535 | 100.30 | 11.4 |
| 19.0 | 0.65 | 0.31 | 0.32 | 0.00 | 0.00 | 1.09 | 1.33 | 1.12 | -0.02 | 0.01 | 0.917 | 0.643 | 123.81 | 10.5 |
| 19.5 | 0.36 | 0.51 | -0.39 | 0.01 | 0.00 | 1.02 | 1.24 | 0.86 | -0.01 | 0.00 | 0.779 | 0.669 | 132.26 | 16.6 |
| 20.0 | 0.53 | 0.68 | 0.00 | 0.00 | -0.01 | 0.97 | 1.13 | 0.52 | -0.02 | -0.01 | 0.827 | 0.529 | 107.28 | 11.6 |
| 20.5 | 0.64 | 0.47 | 0.11 | 0.00 | -0.01 | 0.84 | 0.99 | 0.60 | 0.00 | 0.00 | 0.810 | 0.501 | 104.00 | 9.6 |
| 21.0 | 0.73 | 0.05 | 0.16 | -0.01 | 0.00 | 1.17 | 1.40 | 0.58 | -0.02 | 0.00 | 0.838 | 0.626 | 133.18 | 12.5 |
| 21.5 | -0.05 | 0.09 | 0.24 | 0.01 | 0.00 | 0.79 | 0.94 | 0.61 | -0.02 | -0.01 | 0.661 | 0.588 | 128.23 | 14.9 |
| 22.0 | 0.57 | 0.33 | 0.30 | 0.01 | 0.00 | 0.92 | 1.29 | 0.49 | -0.04 | 0.00 | 0.833 | 0.542 | 120.86 | 9.3 |
| 22.5 | 0.24 | 0.10 | 0.36 | 0.01 | 0.00 | 0.86 | 0.81 | 0.47 | -0.02 | -0.01 | 0.703 | 0.509 | 116.03 | 11.0 |
| 23.0 | 0.34 | 0.18 | 0.42 | 0.02 | 0.00 | 1.11 | 0.82 | 0.48 | -0.01 | 0.00 | 0.768 | 0.525 | 122.27 | 9.8 |
| 23.5 | 0.31 | 0.25 | 0.47 | 0.03 | 0.00 | 0.79 | 0.70 | 0.54 | -0.01 | 0.00 | 0.742 | 0.456 | 108.63 | 8.6 |
| 24.0 | 0.25 | 0.22 | 0.42 | 0.01 | 0.00 | 0.80 | 0.73 | 0.62 | 0.02 | 0.00 | 0.732 | 0.488 | 118.69 | 9.6 |
| 24.5 | 0.35 | 0.26 | 0.45 | 0.01 | 0.00 | 0.64 | 0.66 | 0.65 | -0.01 | 0.00 | 0.739 | 0.441 | 109.51 | 8.3 |
| 25.0 | 0.33 | 0.36 | 0.37 | 0.01 | 0.00 | 0.64 | 0.67 | 0.66 | 0.02 | 0.00 | 0.742 | 0.443 | 112.23 | 8.1 |

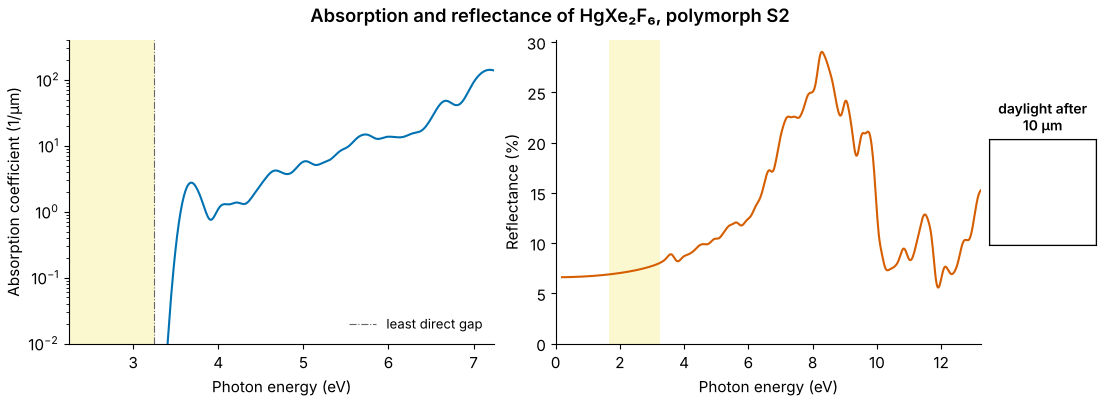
The absorption coefficient of the mean permittivity (left), and the reflectance face on as a mean over polarisations, smoothed by 0.05 eV (middle), moved up by 1.26 eV to HSE06's gap. Yellow marks the visible range. The square is the colour of daylight after 10 µm of the crystal, with no loss to reflection.

Daylight that has passed 10 µm of the crystal has the CIELAB coordinates L* 100, a* 0, b* 0, which is colourless. With no shift it has L* 71, a* 57, b* 120, which is orange. Daylight and the eye are the CIE's standards, D65 and the observer of 1931. Excitons, which are left out, absorb below the gap, and so could colour it.

These are the most prominent peaks of the mean ε₂ between bands below 13 eV, after smoothing by 0.1 eV. The shares are those of the transitions within 0.25 eV of each, by the shells on which they start and end.

| Energy (eV) | ε₂ | Largest shares |
| --- | --- | --- |
| 7.12 | 8.24 | F p → Xe p 41% and F p → F p 32% |
| 11.54 | 2.24 | F p → Xe d 18%, Xe p → Xe d 16% and F p → F p 10% |

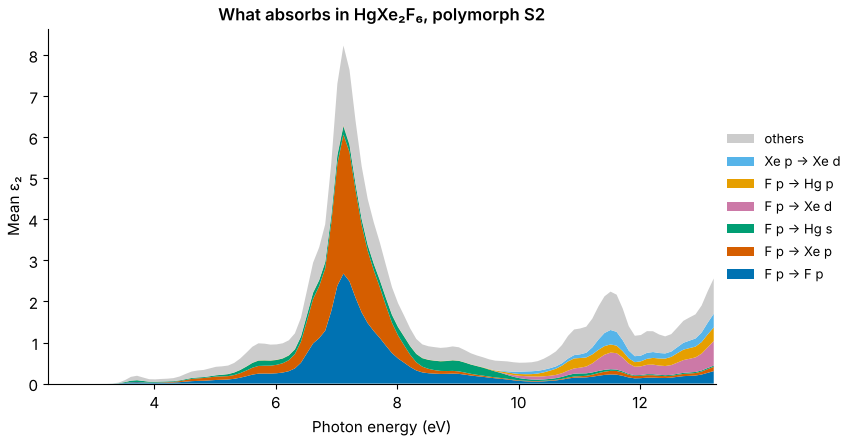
The mean ε₂, moved up by 1.26 eV to HSE06's gap, smoothed by 0.1 eV and split by the shells on which its transitions start and end. The shares are those at the coarser mesh's points, by the states' weights in the atoms' spheres.

#### Energy loss and films

A fast electron loses energy in proportion to −Im(1/ε), which peaks at a plasmon, where ε₁ passes through zero. A peak at which ε₁ stays far from zero comes from transitions between bands, and the main plasmon can lie above the range shown. Local fields, which are left out, move such peaks, and transitions above 30 eV count here only by their static part. The curve is highest near the end of its range, and isn't reliable there, since local fields can damp such a rise strongly and the calculated bands are running out.

A free-standing film of thickness d passes the share |(1 − r²) e^(iδ) / (1 − r² e^(2iδ))|² of the light, with r = (√ε − 1)/(√ε + 1) and δ = 2π √ε d/λ. The table gives it in %, for the mean permittivity.

| Wavelength (nm) | 50 nm | 200 nm | 1000 nm |
| --- | --- | --- | --- |
| 193 | 25.1 | 1.6 | 0.0 |
| 248 | 64.0 | 25.4 | 0.3 |
| 355 | 69.4 | 91.9 | 58.0 |
| 405 | 73.3 | 85.4 | 90.8 |
| 486 | 77.6 | 74.6 | 87.6 |
| 589 | 82.4 | 91.4 | 96.3 |
| 656 | 84.9 | 99.1 | 84.7 |
| 1064 | 93.1 | 79.6 | 89.2 |
| 1550 | 96.6 | 76.9 | 90.4 |
| 2500 | 98.6 | 85.0 | 79.8 |

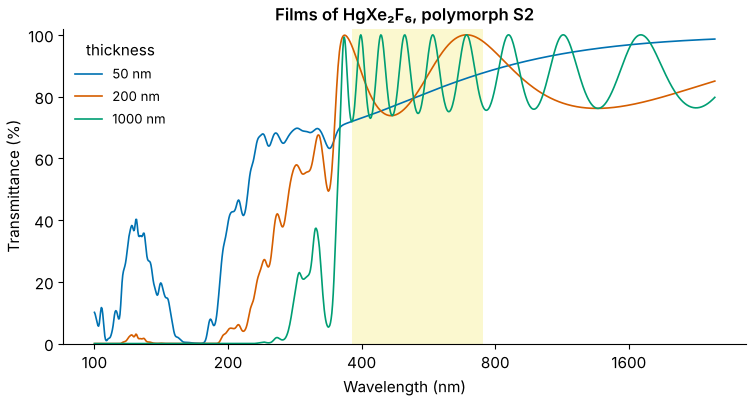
The transmittance of free-standing films of fine grains, with their interference fringes, moved up by 1.26 eV to HSE06's gap. Yellow marks the visible range.

#### Refractive index

Under the gap the principal indices are the roots of the tensor's eigenvalues, and the birefringence is the greatest less the least. The lattice's part, which lowers the index in the infrared, is left out.

| Wavelength (nm) | Least | Middle | Greatest | Mean | Birefringence |
| --- | --- | --- | --- | --- | --- |
| 405 | 1.580 | 1.587 | 2.137 | 1.768 | 0.557 |
| 486 | 1.554 | 1.568 | 2.087 | 1.737 | 0.533 |
| 589 | 1.541 | 1.557 | 2.056 | 1.718 | 0.515 |
| 656 | 1.536 | 1.553 | 2.044 | 1.711 | 0.507 |
| 1064 | 1.525 | 1.543 | 2.014 | 1.694 | 0.489 |
| 1550 | 1.522 | 1.540 | 2.005 | 1.689 | 0.483 |
| 2500 | 1.520 | 1.538 | 2.000 | 1.686 | 0.480 |
| 5000 | 1.519 | 1.537 | 1.998 | 1.685 | 0.479 |

The Abbe number is (n₅₈₉ − 1)/(n₄₈₆ − n₆₅₆) = 0.7180/0.02572 = 28. Infrared phonons and excitons, which are missing, would both lower it.

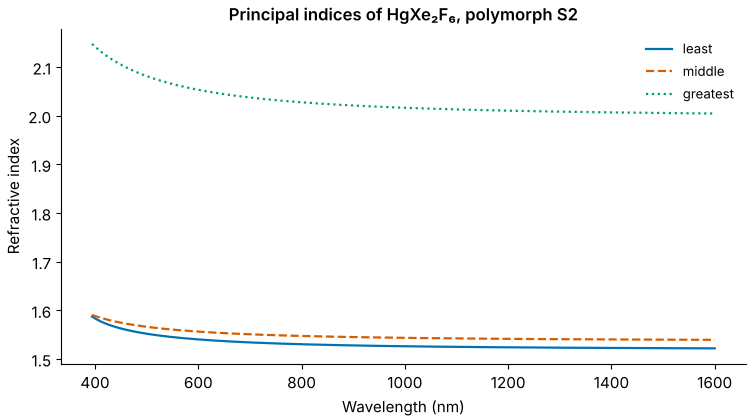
The three principal refractive indices where the crystal doesn't absorb by direct transitions, moved up by 1.26 eV to HSE06's gap. The lattice's part is left out.

Up to 2.43 eV the mean permittivity fits Sellmeier's form n² = 1.8959 + 0.9906 λ²/(λ² − 0.03809), with λ in µm, and misses by 5.3e-05 as a root mean square. From it come the group index, n − λ dn/dλ, and the dispersion of the group velocity, λ³/(2πc²) d²n/dλ². The lattice's part, which turns the dispersion negative in the infrared, is left out.

| Wavelength (nm) | Index | Group index | Dispersion (fs²/mm) |
| --- | --- | --- | --- |
| 589 | 1.735 | 1.814 | 284 |
| 656 | 1.727 | 1.788 | 238 |
| 1064 | 1.709 | 1.730 | 123 |
| 1550 | 1.704 | 1.713 | 80 |
| 2500 | 1.701 | 1.704 | 48 |

#### Excitons

The gap is indirect, so this is the exciton between the two band edges, and not the one that light makes directly. The band structure's run gave the edges' curvatures along x, y and z, as inverse masses in units of the free electron's: 0.220, 0.178, 0.000 for holes and 2.068, 1.533, 0.000 for electrons. Their means are 0.133 and 1.200, so the reduced mass is μ = 1/(0.133 + 1.200) = 0.750. With the electronic permittivity ε = 2.89, the hydrogen model binds an exciton by 13.606 eV × μ/ε² = 1225 meV, at a radius of 0.529 Å × ε/μ = 2.0 Å. That radius is under 8 Å, the least at which the model is trusted here, so the number only says that the exciton is tightly bound.

#### As a solar absorber

A film of thickness d with a mirror behind it absorbs the share 1 − exp(−2αd) of each energy in the standard spectrum AM1.5G (ASTM G173, 1000 W/m²), which gives its short-circuit current J. Its dark current is taken as the emission of a perfect absorber with its gap of 3.0316 eV, without spin–orbit coupling, at 300 K: J₀ = 2πq (kT)³ (x² + 2x + 2) exp(−x)/(h³c²) = 4.51e-45 mA/cm², with q the electron's charge and x the gap over kT. So a weak edge lowers the current, and isn't allowed to raise the open-circuit voltage, V = kT ln(J/J₀ + 1)/q. The efficiency is the greatest power on the diode's curve, J × V × the fill factor, over the sunlight's. All the sunlight above the gap would give 1.7 mA/cm² and 4.2%, which is Shockley and Queisser's limit. Defects, reflection and transport are left out.

| Thickness (nm) | J (mA/cm²) | Share of the light above the gap (%) | V (V) | Fill factor | Efficiency (%) |
| --- | --- | --- | --- | --- | --- |
| 50 | 0.07 | 4 | 2.570 | 0.944 | 0.2 |
| 100 | 0.12 | 7 | 2.585 | 0.944 | 0.3 |
| 200 | 0.20 | 12 | 2.599 | 0.945 | 0.5 |
| 500 | 0.34 | 20 | 2.612 | 0.945 | 0.8 |
| 1000 | 0.42 | 25 | 2.617 | 0.945 | 1.0 |
| 2000 | 0.47 | 28 | 2.620 | 0.945 | 1.2 |
| 5000 | 0.52 | 30 | 2.623 | 0.945 | 1.3 |

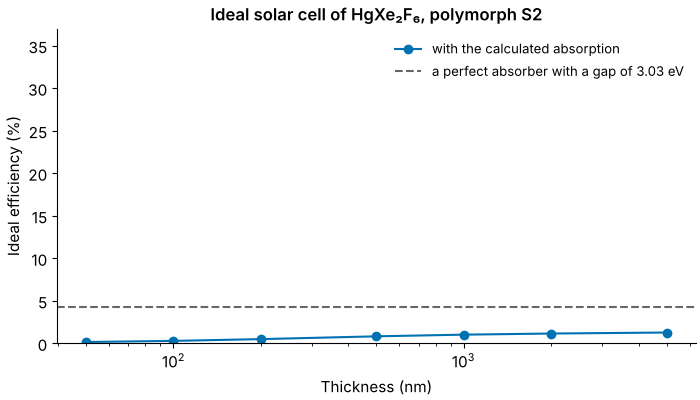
An ideal solar cell's efficiency against the film's thickness, with two passes of the light and a perfect absorber's dark current.

#### Error bars

Each value was found again from the coarser mesh's spectrum, and with the gap raised by its own error bar. Its error bar is the root of the sum of the two changes' squares. That covers the sampling of the Brillouin zone alone, and not along a₃, where both meshes have the same count. The last column has each value with r²SCAN+rVV10's own gap, and so shows how much it hangs on the functional. Neither covers excitons, local fields or the lattice's motion.

|  | Finer mesh | Coarser mesh | Gap raised by its error bar | ± | With no shift |
| --- | --- | --- | --- | --- | --- |
| Mean electronic permittivity after the shift | 2.886 | 2.882 | 2.881 | 0.007 | 3.186 |
| Least principal permittivity | 2.308 | 2.302 | 2.305 | 0.006 | 2.479 |
| Greatest principal permittivity | 3.989 | 3.989 | 3.979 | 0.010 | 4.539 |
| Mean index at 589 nm | 1.7180 | 1.7163 | 1.7160 | 0.0026 | – |
| Birefringence at 589 nm without local fields | 0.5145 | 0.5154 | 0.5127 | 0.0020 | – |
| Abbe number | 27.9 | 28.0 | 28.3 | 0.4 | – |
| Energy at which absorption first reaches 1 per µm (eV) | 3.557 | 3.744 | 3.584 | 0.189 | 2.323 |
| Absorption 0.5 eV above the least direct gap (1/µm) | 2.29 | 1.02 | 2.31 | 1.28 | 1.49 |
| Absorption 1 eV above the least direct gap (1/µm) | 1.36 | 2.13 | 1.37 | 0.77 | 0.94 |
| Ideal solar efficiency of a 500 nm film (%) | 0.83 | 0.37 | 0.77 | 0.47 | 8.39 |
| Ideal solar efficiency of a 2 µm film (%) | 1.16 | 0.50 | 1.06 | 0.67 | 13.06 |
| Solar limit of a perfect absorber with the same gap (%) | 4.24 | 4.24 | 3.93 | 0.31 | 27.79 |
| Reflectance at 589 nm (%) | 7.07 | 7.05 | 7.05 | 0.04 | 8.85 |

The error bar of HSE06's gaps is the 0.0276 eV between its two meshes, and covers the mesh alone.

#### Limits

The least gap is 0.21 eV under the least direct one, and absorption between the two, which needs a phonon, is left out.

HSE06's own direct gap is as low as 3.16 eV at its few points, so the single shift's 3.24 eV is too high.

The shift rests on HSE06. Another hybrid can give another gap, which the error bars don't cover.

The exciton's radius is too small for the hydrogen model, so its binding is only a rough size.

Local fields differ between the axes, so they can change the birefringence by far more than its error bar here. A self-consistent response to a field includes them, and this spectrum doesn't.

Gaussians at a few k-points give the absorption just above the edge as separate bumps, and what they spill under the least direct gap is cut from ε₂ but kept in ε₁. So the onset and any thin film's efficiency are rough.



Further known sources of error: the limited number of empty bands.

## Carrier masses of HgXe2F6 (S2)

The bands are VASP's, in r²SCAN, with a Hubbard U where the polymorph has one.

The values are those of state S2, which stands for the polymorph.

### The bands

The cell, in Å, is the one relaxed in r²SCAN+rVV10, with 54 atoms. Tensors below are in its Cartesian frame, directions in square brackets are the nearest short multiples of its vectors, within 8°, and k-points are fractions of its reciprocal vectors.

```
    3.9721    -0.0001     0.0141
   -0.0005     4.1910     0.0057
   -1.0895     0.0737    58.7835
```

The density was found in r²SCAN without spin–orbit coupling, in VASP, with plane waves to 500 eV on a 7×6×2 mesh. rVV10, which serves the forces, is left out.

VASP printed these iterations, with the energy, its change and the residuals:

```
       N       E                     dE             d eps       ncg     rms          rms(c)
DAV:   1    -0.742840492206E+03   -0.74284E+03   -0.97197E+00 31650   0.126E+01    0.416E+00
DAV:   2    -0.742635901658E+03    0.20459E+00   -0.11339E+00 35715   0.568E+00    0.221E+00
DAV:   3    -0.742635634199E+03    0.26746E-03   -0.20051E-01 37230   0.166E+00    0.120E+00
DAV:   4    -0.742637006490E+03   -0.13723E-02   -0.54790E-02 36900   0.124E+00    0.531E-01
DAV:   5    -0.742633826427E+03    0.31801E-02   -0.56144E-03 36570   0.464E-01    0.154E-01
DAV:   6    -0.742634251021E+03   -0.42459E-03   -0.17829E-03 35475   0.162E-01    0.645E-02
DAV:   7    -0.742634438646E+03   -0.18763E-03   -0.95415E-05 16620   0.430E-02    0.187E-02
DAV:   8    -0.742634485911E+03   -0.47266E-04   -0.39194E-05 15480   0.338E-02    0.107E-02
DAV:   9    -0.742634481110E+03    0.48013E-05   -0.16952E-05 15315   0.191E-02
   1 F= -.74263448E+03 E0= -.74263448E+03  d E =-.433320E-50
```

Transport needs the bands' slopes within a few kT of each edge, which a uniform mesh smooths over where a valley is narrow. So the levels were found on a 10×10×2 mesh. No band bends sharply enough near an edge to need a finer spacing there. The mesh has 104 distinct k-points. 36 valence and 9 conduction bands come within 1.2 eV of the edges, and BoltzTraP2 fitted each by a Fourier series that reaches 217 Å in real space. The density, the levels and the fit took 3053 s on 60 CPUs (AMD EPYC).

These are the levels in eV that VASP returned at those k-points, beginning with the nearest to either edge. V1 is the highest valence level and C1 the lowest conduction level.

| k | V3 | V2 | V1 | C1 | C2 | C3 |
| --- | --- | --- | --- | --- | --- | --- |
| (0, 0.5, 0) | −0.7628 | −0.6456 | −0.6369 | 2.6919 | 2.7089 | 2.7794 |
| (0, 0.5, 0.5) | −0.7628 | −0.6456 | −0.6369 | 2.6920 | 2.7090 | 2.7793 |
| (0, 0, 0) | −0.8965 | −0.8856 | −0.8547 | 1.1694 | 1.6880 | 2.0129 |
| (0, 0, 0.5) | −0.8968 | −0.8853 | −0.8546 | 1.1695 | 1.6881 | 2.0134 |
| (0, 0.4, 0) | −0.7533 | −0.6598 | −0.6519 | 2.6007 | 2.6184 | 2.7012 |
| (0, 0.4, 0.5) | −0.7533 | −0.6598 | −0.6519 | 2.6008 | 2.6182 | 2.7013 |
| (0.1, 0.5, 0) | −0.7895 | −0.6600 | −0.6572 | 2.6945 | 2.7113 | 2.7744 |
| (0.1, 0.5, 0.5) | −0.7895 | −0.6600 | −0.6573 | 2.6944 | 2.7112 | 2.7743 |
| (0.1, −0.4, 0) | −0.7828 | −0.6753 | −0.6696 | 2.6164 | 2.6335 | 2.7058 |
| (0.1, −0.4, 0.5) | −0.7828 | −0.6753 | −0.6696 | 2.6164 | 2.6332 | 2.7057 |
| (0.1, 0.4, 0) | −0.7830 | −0.6753 | −0.6697 | 2.6164 | 2.6334 | 2.7050 |
| (0.1, 0.4, 0.5) | −0.7831 | −0.6753 | −0.6697 | 2.6165 | 2.6332 | 2.7051 |
| (0, 0.3, 0) | −0.7736 | −0.7031 | −0.6878 | 2.2520 | 2.3798 | 2.5053 |
| (0, 0.3, 0.5) | −0.7736 | −0.7031 | −0.6878 | 2.2520 | 2.3799 | 2.5064 |
| (0.2, 0.5, 0) | −0.8458 | −0.7117 | −0.7036 | 2.6966 | 2.7125 | 2.7614 |
| (0.2, 0.5, 0.5) | −0.8459 | −0.7116 | −0.7036 | 2.6967 | 2.7126 | 2.7614 |
| (0.1, 0.3, 0) | −0.8094 | −0.7193 | −0.7075 | 2.3483 | 2.4257 | 2.5362 |
| (0.1, 0.3, 0.5) | −0.8095 | −0.7193 | −0.7075 | 2.3484 | 2.4258 | 2.5351 |
| (0.1, −0.3, 0) | −0.8082 | −0.7195 | −0.7076 | 2.3480 | 2.4257 | 2.5369 |
| (0.1, −0.3, 0.5) | −0.8082 | −0.7195 | −0.7076 | 2.3480 | 2.4258 | 2.5374 |
| (0.2, 0.4, 0) | −0.8459 | −0.7226 | −0.7167 | 2.6479 | 2.6640 | 2.7158 |
| (0.2, 0.4, 0.5) | −0.8459 | −0.7226 | −0.7168 | 2.6479 | 2.6640 | 2.7158 |
| (0.2, −0.4, 0) | −0.8451 | −0.7224 | −0.7171 | 2.6477 | 2.6642 | 2.7171 |
| (0.2, −0.4, 0.5) | −0.8451 | −0.7224 | −0.7171 | 2.6477 | 2.6641 | 2.7171 |
| (0, 0.2, 0) | −0.8563 | −0.7938 | −0.7441 | 1.6938 | 2.0635 | 2.2561 |
| (0, 0.2, 0.5) | −0.8563 | −0.7939 | −0.7441 | 1.6937 | 2.0635 | 2.2566 |
| (0.2, 0.3, 0) | −0.8793 | −0.7673 | −0.7582 | 2.5123 | 2.5315 | 2.6017 |
| (0.2, −0.3, 0) | −0.8774 | −0.7675 | −0.7582 | 2.5121 | 2.5316 | 2.6041 |
| (0.2, −0.3, 0.5) | −0.8774 | −0.7675 | −0.7582 | 2.5123 | 2.5314 | 2.6039 |
| (0.2, 0.3, 0.5) | −0.8793 | −0.7673 | −0.7583 | 2.5126 | 2.5310 | 2.6017 |
| (0.3, 0.5, 0) | −0.8948 | −0.7808 | −0.7688 | 2.6900 | 2.7038 | 2.7458 |
| (0.3, 0.5, 0.5) | −0.8949 | −0.7808 | −0.7688 | 2.6899 | 2.7037 | 2.7457 |
| (0, 0.1, 0) | −0.9138 | −0.8758 | −0.8394 | 1.3020 | 1.7914 | 2.0792 |
| (0, 0.1, 0.5) | −0.9140 | −0.8757 | −0.8393 | 1.3020 | 1.7914 | 2.0798 |
| (0.1, 0.2, 0) | −0.8893 | −0.8071 | −0.7742 | 1.8507 | 2.1570 | 2.3120 |
| (0.1, 0.2, 0.5) | −0.8893 | −0.8071 | −0.7742 | 1.8507 | 2.1571 | 2.3126 |
| (0.1, −0.2, 0) | −0.8879 | −0.8071 | −0.7743 | 1.8501 | 2.1569 | 2.3120 |
| (0.1, −0.2, 0.5) | −0.8879 | −0.8071 | −0.7743 | 1.8501 | 2.1570 | 2.3127 |
| (0.3, 0.4, 0) | −0.9024 | −0.7910 | −0.7806 | 2.6714 | 2.6881 | 2.7193 |
| (0.3, 0.4, 0.5) | −0.9024 | −0.7909 | −0.7806 | 2.6714 | 2.6882 | 2.7194 |
| (0.3, −0.4, 0) | −0.9014 | −0.7910 | −0.7809 | 2.6713 | 2.6885 | 2.7196 |
| (0.3, −0.4, 0.5) | −0.9014 | −0.7909 | −0.7809 | 2.6712 | 2.6885 | 2.7196 |
| (0.3, −0.3, 0) | −0.9294 | −0.8400 | −0.8191 | 2.6208 | 2.6375 | 2.6766 |
| (0.3, −0.3, 0.5) | −0.9294 | −0.8399 | −0.8191 | 2.6209 | 2.6373 | 2.6765 |
| (0.3, 0.3, 0) | −0.9306 | −0.8401 | −0.8192 | 2.6211 | 2.6370 | 2.6757 |
| (0.3, 0.3, 0.5) | −0.9306 | −0.8400 | −0.8192 | 2.6212 | 2.6368 | 2.6757 |
| (0.2, −0.2, 0.5) | −0.9551 | −0.8635 | −0.8256 | 2.2523 | 2.3621 | 2.4697 |
| (0.2, −0.2, 0) | −0.9551 | −0.8635 | −0.8257 | 2.2522 | 2.3619 | 2.4652 |
| (0.2, 0.2, 0) | −0.9563 | −0.8633 | −0.8262 | 2.2529 | 2.3619 | 2.4642 |
| (0.2, 0.2, 0.5) | −0.9564 | −0.8634 | −0.8263 | 2.2529 | 2.3621 | 2.4630 |
| (0.1, 0, 0) | −0.9817 | −0.9466 | −0.8975 | 1.3618 | 1.8306 | 2.0911 |
| (0.1, 0, 0.5) | −0.9816 | −0.9466 | −0.8975 | 1.3618 | 1.8306 | 2.0918 |
| (0.4, 0.5, 0) | −0.9212 | −0.8326 | −0.8304 | 2.6771 | 2.6880 | 2.7324 |
| (0.4, 0.5, 0.5) | −0.9211 | −0.8326 | −0.8304 | 2.6770 | 2.6879 | 2.7324 |
| (0.4, −0.4, 0) | −0.9311 | −0.8573 | −0.8362 | 2.6802 | 2.6989 | 2.7189 |
| (0.4, 0.4, 0) | −0.9315 | −0.8572 | −0.8363 | 2.6802 | 2.6986 | 2.7192 |
| (0.4, 0.4, 0.5) | −0.9315 | −0.8572 | −0.8363 | 2.6802 | 2.6986 | 2.7192 |
| (0.4, −0.4, 0.5) | −0.9312 | −0.8573 | −0.8363 | 2.6802 | 2.6988 | 2.7190 |
| (0.5, 0.5, 0) | −0.9280 | −0.8606 | −0.8429 | 2.6705 | 2.6799 | 2.7267 |
| (0.5, 0.5, 0.5) | −0.9280 | −0.8607 | −0.8429 | 2.6706 | 2.6800 | 2.7268 |
| (0.5, 0.4, 0) | −0.9443 | −0.8851 | −0.8580 | 2.6837 | 2.6940 | 2.7383 |
| (0.5, 0.4, 0.5) | −0.9443 | −0.8851 | −0.8580 | 2.6837 | 2.6939 | 2.7384 |
| (0.1, −0.1, 0.5) | −0.9382 | −0.9265 | −0.8603 | 1.4861 | 1.9217 | 2.1514 |
| (0.1, −0.1, 0) | −0.9367 | −0.9275 | −0.8604 | 1.4861 | 1.9217 | 2.1507 |
| (0.1, 0.1, 0) | −0.9368 | −0.9272 | −0.8605 | 1.4865 | 1.9218 | 2.1507 |
| (0.1, 0.1, 0.5) | −0.9383 | −0.9263 | −0.8605 | 1.4865 | 1.9218 | 2.1513 |
| (0.4, −0.3, 0) | −0.9685 | −0.9143 | −0.8618 | 2.6898 | 2.7069 | 2.7341 |
| (0.4, −0.3, 0.5) | −0.9684 | −0.9142 | −0.8618 | 2.6898 | 2.7070 | 2.7342 |
| (0.4, 0.3, 0) | −0.9687 | −0.9144 | −0.8622 | 2.6899 | 2.7065 | 2.7341 |
| (0.4, 0.3, 0.5) | −0.9686 | −0.9144 | −0.8622 | 2.6899 | 2.7066 | 2.7341 |
| (0.3, −0.2, 0) | −1.0055 | −0.9367 | −0.8701 | 2.5495 | 2.5660 | 2.6242 |
| (0.3, −0.2, 0.5) | −1.0055 | −0.9367 | −0.8701 | 2.5496 | 2.5660 | 2.6243 |
| (0.3, 0.2, 0) | −1.0060 | −0.9370 | −0.8708 | 2.5499 | 2.5657 | 2.6217 |
| (0.3, 0.2, 0.5) | −1.0060 | −0.9370 | −0.8708 | 2.5501 | 2.5654 | 2.6218 |
| (0.5, 0.3, 0) | −0.9880 | −0.9494 | −0.8741 | 2.7148 | 2.7271 | 2.7675 |
| (0.5, 0.3, 0.5) | −0.9880 | −0.9494 | −0.8741 | 2.7148 | 2.7271 | 2.7676 |
| (0.2, −0.1, 0) | −1.0161 | −0.9989 | −0.8890 | 1.9767 | 2.2193 | 2.3385 |
| (0.2, −0.1, 0.5) | −1.0171 | −0.9985 | −0.8890 | 1.9767 | 2.2194 | 2.3397 |
| (0.2, 0.1, 0.5) | −1.0173 | −0.9985 | −0.8897 | 1.9773 | 2.2195 | 2.3394 |
| (0.2, 0.1, 0) | −1.0164 | −0.9988 | −0.8898 | 1.9773 | 2.2194 | 2.3385 |
| (0.4, −0.2, 0) | −1.0279 | −0.9877 | −0.8985 | 2.6933 | 2.7089 | 2.7526 |
| (0.4, −0.2, 0.5) | −1.0279 | −0.9877 | −0.8985 | 2.6934 | 2.7090 | 2.7526 |
| (0.4, 0.2, 0) | −1.0280 | −0.9880 | −0.8989 | 2.6936 | 2.7086 | 2.7513 |
| (0.4, 0.2, 0.5) | −1.0280 | −0.9881 | −0.8990 | 2.6935 | 2.7086 | 2.7513 |
| (0.5, 0.2, 0.5) | −1.0331 | −1.0035 | −0.9076 | 2.7457 | 2.7602 | 2.8026 |
| (0.5, 0.2, 0) | −1.0333 | −1.0035 | −0.9077 | 2.7457 | 2.7602 | 2.8026 |
| (0.2, 0, 0.5) | −1.0440 | −1.0100 | −0.9175 | 1.8766 | 2.1626 | 2.2939 |
| (0.2, 0, 0) | −1.0442 | −1.0100 | −0.9176 | 1.8766 | 2.1625 | 2.2930 |
| (0.3, −0.1, 0) | −1.0930 | −1.0420 | −0.9189 | 2.4800 | 2.5014 | 2.5748 |
| (0.3, −0.1, 0.5) | −1.0930 | −1.0419 | −0.9189 | 2.4800 | 2.5016 | 2.5747 |
| (0.3, 0.1, 0) | −1.0929 | −1.0424 | −0.9195 | 2.4803 | 2.5012 | 2.5732 |
| (0.3, 0.1, 0.5) | −1.0930 | −1.0424 | −0.9195 | 2.4803 | 2.5014 | 2.5729 |
| (0.4, −0.1, 0) | −1.0813 | −1.0467 | −0.9362 | 2.6887 | 2.7050 | 2.7560 |
| (0.4, −0.1, 0.5) | −1.0813 | −1.0467 | −0.9362 | 2.6887 | 2.7049 | 2.7560 |
| (0.4, 0.1, 0.5) | −1.0813 | −1.0470 | −0.9364 | 2.6889 | 2.7047 | 2.7554 |
| (0.4, 0.1, 0) | −1.0813 | −1.0470 | −0.9365 | 2.6889 | 2.7048 | 2.7553 |
| (0.3, 0, 0) | −1.1169 | −1.0904 | −0.9413 | 2.4474 | 2.4758 | 2.5550 |
| (0.3, 0, 0.5) | −1.1169 | −1.0903 | −0.9413 | 2.4474 | 2.4760 | 2.5548 |
| (0.5, 0.1, 0) | −1.0736 | −1.0437 | −0.9413 | 2.7641 | 2.7797 | 2.8308 |
| (0.5, 0.1, 0.5) | −1.0737 | −1.0438 | −0.9413 | 2.7641 | 2.7797 | 2.8308 |
| (0.4, 0, 0) | −1.1077 | −1.0726 | −0.9531 | 2.6854 | 2.7015 | 2.7580 |
| (0.4, 0, 0.5) | −1.1077 | −1.0727 | −0.9532 | 2.6854 | 2.7015 | 2.7580 |
| (0.5, 0, 0) | −1.0948 | −1.0620 | −0.9558 | 2.7696 | 2.7855 | 2.8414 |
| (0.5, 0, 0.5) | −1.0948 | −1.0620 | −0.9558 | 2.7697 | 2.7855 | 2.8414 |

BoltzTraP2 returned −0.6369 eV for the valence band's top and 1.1694 eV for the conduction band's bottom. Their difference is a gap of 1.806 eV, against 1.767 eV in the run that relaxed the cell, which had rVV10 and other settings. A semilocal gap is too narrow, and a hybrid functional widens it by mixing in exact exchange. In separate runs in our DFT code, the dielectric-dependent hybrid of r²SCAN made this state's gap 3.180 eV wider than r²SCAN did, so for transport the two sides were moved that much further apart. That matters only for carriers that heat excites across it, and leaves the masses as they are.

A series can swing between its points, so 40 further k-points beside the edges were calculated and kept out of the fit:

| k | V1 calculated | V1 fitted | C1 calculated | C1 fitted |
| --- | --- | --- | --- | --- |
| (0.003, −0.007, −0.022) | −0.8549 | −0.8548 | 1.1703 | 1.1703 |
| (−0.016, −0.005, 0.056) | −0.8583 | −0.8566 | 1.1747 | 1.1748 |
| (−0.01, 0.019, −0.141) | −0.8568 | −0.8557 | 1.1761 | 1.1764 |
| (−0.041, 0.035, 0.114) | −0.8776 | −0.8648 | 1.2185 | 1.2196 |
| (0.003, −0.007, 0.479) | −0.8548 | −0.8547 | 1.1703 | 1.1704 |
| (−0.016, −0.005, −0.444) | −0.8583 | −0.8565 | 1.1747 | 1.1748 |
| (−0.01, 0.019, 0.359) | −0.8568 | −0.8557 | 1.1761 | 1.1765 |
| (−0.041, 0.035, −0.387) | −0.8774 | −0.8648 | 1.2185 | 1.2196 |
| (0.003, 0.093, −0.022) | −0.8455 | −0.8434 | 1.2840 | 1.2845 |
| (−0.016, 0.095, 0.056) | −0.8447 | −0.8430 | 1.2932 | 1.2935 |
| (−0.01, 0.119, −0.141) | −0.8220 | −0.8256 | 1.3594 | 1.3572 |
| (−0.041, 0.135, 0.114) | −0.8114 | −0.8146 | 1.4425 | 1.4377 |
| (0.003, 0.093, 0.479) | −0.8454 | −0.8433 | 1.2840 | 1.2845 |
| (−0.016, 0.095, −0.444) | −0.8447 | −0.8429 | 1.2932 | 1.2935 |
| (−0.01, 0.119, 0.359) | −0.8219 | −0.8256 | 1.3594 | 1.3572 |
| (−0.041, 0.135, −0.387) | −0.8114 | −0.8146 | 1.4425 | 1.4377 |
| (0.003, 0.393, −0.022) | −0.6542 | −0.6540 | 2.5873 | 2.5859 |
| (−0.016, 0.395, 0.056) | −0.6540 | −0.6539 | 2.5915 | 2.5905 |
| (−0.01, 0.419, −0.141) | −0.6466 | −0.6470 | 2.6322 | 2.6342 |
| (−0.041, 0.435, 0.114) | −0.6460 | −0.6467 | 2.6549 | 2.6566 |
| (0.003, 0.393, 0.479) | −0.6542 | −0.6540 | 2.5875 | 2.5860 |
| (−0.016, 0.395, −0.444) | −0.6540 | −0.6539 | 2.5916 | 2.5906 |
| (−0.01, 0.419, 0.359) | −0.6466 | −0.6470 | 2.6322 | 2.6342 |
| (−0.041, 0.435, −0.387) | −0.6460 | −0.6467 | 2.6549 | 2.6566 |
| (0.003, 0.493, −0.022) | −0.6370 | −0.6370 | 2.6915 | 2.6915 |
| (−0.016, 0.495, 0.056) | −0.6374 | −0.6375 | 2.6918 | 2.6918 |
| (−0.01, −0.481, −0.141) | −0.6376 | −0.6377 | 2.6886 | 2.6890 |
| (−0.041, −0.465, 0.114) | −0.6420 | −0.6425 | 2.6812 | 2.6820 |
| (0.003, 0.493, 0.479) | −0.6369 | −0.6370 | 2.6915 | 2.6916 |
| (−0.016, 0.495, −0.444) | −0.6374 | −0.6375 | 2.6918 | 2.6919 |
| (−0.01, −0.481, 0.359) | −0.6376 | −0.6377 | 2.6886 | 2.6890 |
| (−0.041, −0.465, −0.387) | −0.6420 | −0.6425 | 2.6812 | 2.6820 |
| (0.103, −0.007, −0.022) | −0.8977 | −0.8985 | 1.3734 | 1.3733 |
| (0.084, −0.005, 0.056) | −0.8957 | −0.8898 | 1.3075 | 1.3080 |
| (0.09, 0.019, −0.141) | −0.8950 | −0.8916 | 1.3316 | 1.3321 |
| (0.059, 0.035, 0.114) | −0.8869 | −0.8732 | 1.2539 | 1.2550 |
| (0.103, 0.493, −0.022) | −0.6584 | −0.6583 | 2.6942 | 2.6942 |
| (0.084, 0.495, 0.056) | −0.6516 | −0.6519 | 2.6936 | 2.6938 |
| (0.09, −0.481, −0.141) | −0.6538 | −0.6542 | 2.6911 | 2.6911 |
| (0.059, −0.465, 0.114) | −0.6456 | −0.6463 | 2.6819 | 2.6825 |

Over all the bands, weighted by how near each level is to its edge, the root mean square miss is 2.8 meV. The series doesn't overshoot the calculated edges.

### Valleys and band edges

A valley is a minimum of a band's distance from the gap. Minima with a barrier of under 15 meV between them count as one valley, which is placed at a point of symmetry if it holds one, and its depth is that of its lowest point. These lie within 0.3 eV of their edge. Copies are those that symmetry makes, less any that are joined in that way, and more copies or bands hold more carriers at the same energy.

| Carriers | k | Depth (eV) | Copies | Bands |
| --- | --- | --- | --- | --- |
| holes | (0, 0.5, 0.5) | 0.000 | 1 | 2 |
| holes | (0, 0.5, 0) | 0.115 | 1 | 1 |
| holes | (0, 0.5, 0.5) | 0.186 | 1 | 1 |
| holes | (0, 0.5, 0.5) | 0.245 | 1 | 1 |
| holes | (0, 0, 0) | 0.260 | 1 | 1 |
| holes | (0, 0.5, 0.5) | 0.298 | 1 | 1 |
| holes | (0, 0.179, 0.5) | 0.299 | 2 | 1 |
| electrons | (0, 0, 0) | 0.000 | 1 | 1 |

The highest valence band is 0.32 eV wide among the calculated points, and the lowest conduction band 1.60 eV.

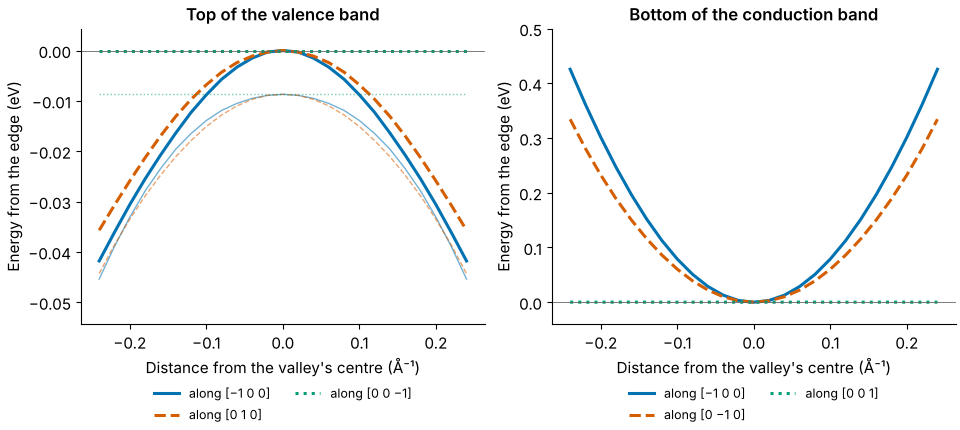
The interpolated bands of HgXe2F6 (S2) near each edge, in r²SCAN, along the three principal axes of that side's conductivity. Thick lines are the band at the edge, and thin ones any of the next three that come into view. The two panels have their own scales.

The band at the holes' edge, in eV from that edge, through k = (0, 0.5, 0.5):

| Distance (Å⁻¹) | Along [−1 0 0] | Along [0 1 0] | Along [0 0 −1] |
| --- | --- | --- | --- |
| −0.24 | −0.0418 | −0.0357 | 0.0000 |
| −0.22 | −0.0361 | −0.0307 | 0.0000 |
| −0.20 | −0.0306 | −0.0259 | 0.0000 |
| −0.18 | −0.0255 | −0.0213 | 0.0000 |
| −0.16 | −0.0208 | −0.0170 | 0.0000 |
| −0.14 | −0.0164 | −0.0131 | 0.0000 |
| −0.12 | −0.0123 | −0.0097 | 0.0000 |
| −0.10 | −0.0088 | −0.0068 | 0.0000 |
| −0.08 | −0.0057 | −0.0043 | 0.0000 |
| −0.06 | −0.0033 | −0.0024 | 0.0000 |
| −0.04 | −0.0015 | −0.0011 | 0.0000 |
| −0.02 | −0.0003 | −0.0003 | 0.0000 |
| 0.00 | 0.0000 | 0.0000 | 0.0000 |
| 0.02 | −0.0003 | −0.0003 | 0.0000 |
| 0.04 | −0.0015 | −0.0011 | 0.0000 |
| 0.06 | −0.0033 | −0.0024 | 0.0000 |
| 0.08 | −0.0057 | −0.0043 | 0.0000 |
| 0.10 | −0.0088 | −0.0068 | 0.0000 |
| 0.12 | −0.0123 | −0.0097 | 0.0000 |
| 0.14 | −0.0164 | −0.0131 | 0.0000 |
| 0.16 | −0.0208 | −0.0170 | 0.0000 |
| 0.18 | −0.0255 | −0.0213 | 0.0000 |
| 0.20 | −0.0306 | −0.0259 | 0.0000 |
| 0.22 | −0.0361 | −0.0307 | 0.0000 |
| 0.24 | −0.0418 | −0.0357 | 0.0000 |

Its rise is its mean move away from the gap at ±0.04 Å⁻¹, and a parabola has m/mₑ = 3.81 eV Å² × k² over that rise. These masses are the fitted series' at this one point, and the next section's average over all the warm carriers. A rise that is smaller than the fit's miss of 2.8 meV gives only a rough one.

| Along | Rise (meV) | Mass (mₑ) |
| --- | --- | --- |
| [−1 0 0] | 1.50 | 4.1 |
| [0 1 0] | 1.10 | 5.5 |
| [0 0 −1] | 0.00 | flat |

The band at the electrons' edge, in eV from that edge, through k = (0, 0, 0):

| Distance (Å⁻¹) | Along [−1 0 0] | Along [0 −1 0] | Along [0 0 1] |
| --- | --- | --- | --- |
| −0.24 | 0.4258 | 0.3344 | 0.0001 |
| −0.22 | 0.3614 | 0.2809 | 0.0000 |
| −0.20 | 0.3016 | 0.2325 | 0.0000 |
| −0.18 | 0.2466 | 0.1891 | 0.0001 |
| −0.16 | 0.1967 | 0.1504 | 0.0001 |
| −0.14 | 0.1520 | 0.1161 | 0.0001 |
| −0.12 | 0.1126 | 0.0861 | 0.0000 |
| −0.10 | 0.0789 | 0.0604 | 0.0000 |
| −0.08 | 0.0509 | 0.0391 | 0.0001 |
| −0.06 | 0.0288 | 0.0222 | 0.0001 |
| −0.04 | 0.0129 | 0.0100 | 0.0001 |
| −0.02 | 0.0032 | 0.0025 | 0.0000 |
| 0.00 | 0.0000 | 0.0000 | 0.0000 |
| 0.02 | 0.0032 | 0.0025 | 0.0000 |
| 0.04 | 0.0129 | 0.0100 | 0.0001 |
| 0.06 | 0.0288 | 0.0222 | 0.0001 |
| 0.08 | 0.0509 | 0.0391 | 0.0001 |
| 0.10 | 0.0789 | 0.0604 | 0.0000 |
| 0.12 | 0.1126 | 0.0861 | 0.0000 |
| 0.14 | 0.1520 | 0.1161 | 0.0001 |
| 0.16 | 0.1967 | 0.1504 | 0.0001 |
| 0.18 | 0.2466 | 0.1891 | 0.0001 |
| 0.20 | 0.3016 | 0.2325 | 0.0000 |
| 0.22 | 0.3614 | 0.2809 | 0.0000 |
| 0.24 | 0.4258 | 0.3344 | 0.0001 |

Its rises and masses are found in the same way.

| Along | Rise (meV) | Mass (mₑ) |
| --- | --- | --- |
| [−1 0 0] | 12.90 | 0.47 |
| [0 −1 0] | 10.00 | 0.61 |
| [0 0 1] | 0.10 | flat |

### Effective masses

The mass that counts for conduction averages over every valley and band that the carriers occupy. With one time τ between collisions, σ = ne²τ/m, so the calculated σ/τ and n give the tensor 1/m without any knowledge of τ.

For holes at 300 K, BoltzTraP2 returned these densities and conductivities, with σ/τ in 10¹⁶ S/(m s):

| Fermi level into the band (eV) | Holes per cm³ | xx | xy | xz | yy | yz | zz |
| --- | --- | --- | --- | --- | --- | --- | --- |
| −0.250 | 1.18×10¹⁶ | 0.0057 | 0.0000 | 0.0000 | 0.0053 | 0.0000 | 0.0000 |
| −0.230 | 2.55×10¹⁶ | 0.0123 | 0.0000 | 0.0000 | 0.0116 | 0.0000 | 0.0000 |
| −0.210 | 5.54×10¹⁶ | 0.0266 | 0.0000 | 0.0001 | 0.0251 | 0.0000 | 0.0000 |
| −0.190 | 1.20×10¹⁷ | 0.0576 | 0.0000 | 0.0002 | 0.0543 | 0.0001 | 0.0000 |
| −0.170 | 2.60×10¹⁷ | 0.1248 | 0.0000 | 0.0004 | 0.1177 | 0.0002 | 0.0000 |
| −0.150 | 5.63×10¹⁷ | 0.2703 | 0.0000 | 0.0010 | 0.2550 | 0.0003 | 0.0000 |
| −0.130 | 1.22×10¹⁸ | 0.5850 | 0.0000 | 0.0021 | 0.5520 | 0.0008 | 0.0000 |
| −0.110 | 2.63×10¹⁸ | 1.2637 | 0.0000 | 0.0045 | 1.1928 | 0.0016 | 0.0000 |
| −0.090 | 5.67×10¹⁸ | 2.7193 | 0.0000 | 0.0097 | 2.5678 | 0.0035 | 0.0000 |
| −0.070 | 1.21×10¹⁹ | 5.8041 | 0.0000 | 0.0206 | 5.4854 | 0.0075 | 0.0001 |
| −0.050 | 2.55×10¹⁹ | 12.1828 | 0.0003 | 0.0433 | 11.5346 | 0.0158 | 0.0002 |
| −0.030 | 5.20×10¹⁹ | 24.7638 | 0.0018 | 0.0881 | 23.5317 | 0.0322 | 0.0004 |

Between those rows, the 1.0×10¹⁷ holes per cm³ of a net doping of 10¹⁷ have this σ/τ, in the same unit:

```
    0.047991    -0.000001     0.000171
   -0.000001     0.045283     0.000062
    0.000171     0.000062     0.000001
```

Dividing by ne²/mₑ = 0.2818, also in that unit, gives 1/m in 1/mₑ:

```
    0.17031     0.00000     0.00061
    0.00000     0.16069     0.00022
    0.00061     0.00022     0.00000
```

Its principal masses are 5.9 along [1 0 0], 6.2 along [0 1 0] and over 30 along [0 0 1]. The conductivity mass of grains side by side is their harmonic mean, 9.06 mₑ. The Fermi level lies 0.195 eV from the edge, inside the gap, where one parabolic band of free electrons would hold 1.34×10¹⁶ per cm³. The density-of-states mass is therefore (1.00×10¹⁷/1.34×10¹⁶)^(2/3) = 3.81 mₑ.

With four different tenths of the k-points left out of the fit, though never the two at the edges, the conductivity mass is 9.064, 9.064, 9.064 and 9.064. Its largest change, 8.6×10⁻⁴ mₑ, is taken as the error from the sampling.

For electrons at 300 K, BoltzTraP2 returned these densities and conductivities, with σ/τ in 10¹⁶ S/(m s):

| Fermi level into the band (eV) | Electrons per cm³ | xx | xy | xz | yy | yz | zz |
| --- | --- | --- | --- | --- | --- | --- | --- |
| −0.170 | 1.40×10¹⁶ | 0.0811 | 0.0000 | 0.0003 | 0.0617 | 0.0001 | 0.0000 |
| −0.150 | 3.03×10¹⁶ | 0.1756 | 0.0001 | 0.0006 | 0.1337 | 0.0002 | 0.0000 |
| −0.130 | 6.56×10¹⁶ | 0.3800 | 0.0002 | 0.0014 | 0.2894 | 0.0004 | 0.0000 |
| −0.110 | 1.42×10¹⁷ | 0.8206 | 0.0005 | 0.0029 | 0.6249 | 0.0009 | 0.0000 |
| −0.090 | 3.05×10¹⁷ | 1.7644 | 0.0010 | 0.0063 | 1.3435 | 0.0018 | 0.0000 |
| −0.070 | 6.49×10¹⁷ | 3.7591 | 0.0021 | 0.0134 | 2.8620 | 0.0039 | 0.0001 |
| −0.050 | 1.36×10¹⁸ | 7.8617 | 0.0044 | 0.0280 | 5.9842 | 0.0082 | 0.0001 |
| −0.030 | 2.75×10¹⁸ | 15.8707 | 0.0090 | 0.0564 | 12.0755 | 0.0165 | 0.0002 |
| −0.010 | 5.23×10¹⁸ | 30.1732 | 0.0175 | 0.1073 | 22.9413 | 0.0314 | 0.0005 |
| +0.010 | 9.16×10¹⁸ | 52.6590 | 0.0322 | 0.1873 | 39.9929 | 0.0548 | 0.0008 |
| +0.030 | 1.45×10¹⁹ | 83.2713 | 0.0549 | 0.2962 | 63.1476 | 0.0865 | 0.0012 |
| +0.050 | 2.11×10¹⁹ | 120.0410 | 0.0830 | 0.4270 | 90.8820 | 0.1245 | 0.0017 |
| +0.070 | 2.84×10¹⁹ | 160.5760 | 0.1115 | 0.5711 | 121.3990 | 0.1662 | 0.0023 |
| +0.090 | 3.61×10¹⁹ | 203.1060 | 0.1462 | 0.7224 | 153.4090 | 0.2101 | 0.0029 |
| +0.110 | 4.40×10¹⁹ | 246.5740 | 0.1974 | 0.8770 | 186.1960 | 0.2551 | 0.0035 |
| +0.130 | 5.22×10¹⁹ | 290.4030 | 0.2443 | 1.0329 | 219.4570 | 0.3007 | 0.0041 |

Between those rows, the 1.0×10¹⁷ electrons per cm³ of a net doping of 10¹⁷ have this σ/τ, in the same unit:

```
    0.5791     0.0003     0.0021
    0.0003     0.4410     0.0006
    0.0021     0.0006     0.0000
```

Dividing by ne²/mₑ = 0.2818, also in that unit, gives 1/m in 1/mₑ:

```
    2.055     0.001     0.007
    0.001     1.565     0.002
    0.007     0.002     0.000
```

Its principal masses are 0.49 along [1 0 0], 0.64 along [0 1 0] and over 30 along [0 0 1]. The conductivity mass of grains side by side is their harmonic mean, 0.829 mₑ. The Fermi level lies 0.119 eV from the edge, inside the gap, where one parabolic band of free electrons would hold 2.50×10¹⁷ per cm³. The density-of-states mass is therefore (1.00×10¹⁷/2.50×10¹⁷)^(2/3) = 0.543 mₑ.

With four different tenths of the k-points left out of the fit, though never the two at the edges, the conductivity mass is 0.8287, 0.8288, 0.8288 and 0.8288. Its largest change, 9.6×10⁻⁵ mₑ, is taken as the error from the sampling. BoltzTraP2's four fits and sums, for both carriers, took 65 s on 4 CPUs (AMD EPYC).

Hotter carriers reach further from the edge, where a band is no longer a parabola and other valleys begin:

| Carriers | T (K) | Lightest | Middle | Heaviest | Conductivity mass | Density-of-states mass |
| --- | --- | --- | --- | --- | --- | --- |
| holes | 300 | 5.87 | 6.22 | over 30 | 9.06 | 3.81 |
| holes | 600 | 6.22 | 6.77 | over 30 | 9.73 | 3.44 |
| holes | 900 | 6.85 | 8.00 | over 30 | 11.1 | 3.41 |
| electrons | 300 | 0.487 | 0.639 | over 30 | 0.829 | 0.543 |
| electrons | 600 | 0.497 | 0.655 | over 30 | 0.848 | 0.436 |
| electrons | 900 | 0.506 | 0.663 | over 30 | 0.861 | 0.384 |

### The undoped crystal

A band holds carriers as N = 2(m kT/2πħ²)^(3/2) levels at its edge would, with m the density-of-states mass above. Heat then excites nᵢ = √(N_c N_v) exp(−E_g/2kT) of each kind. The gap is 1.806 + 3.180 = 4.986 eV, with the correction from the dielectric-dependent hybrid of r²SCAN, and is kept at its value for atoms at rest. Hybrids differ in how much exact exchange they mix in, and so in the gap. In the calculation of this polymorph's optics, HSE06 widens it by 3.032 − 1.767 = 1.265 eV. That would multiply nᵢ at 300 K by exp((3.180 − 1.265) eV/2kT), which is about 1.2×10¹⁶, and shows how uncertain nᵢ is.

| T (K) | N_c (per cm³) | N_v (per cm³) | E_g/2kT | nᵢ (per cm³) | Fermi level above the valence top (eV) |
| --- | --- | --- | --- | --- | --- |
| 300 | 1.00×10¹⁹ | 1.87×10²⁰ | 96.44 | 5.66×10⁻²³ | 2.531 |
| 600 | 2.04×10¹⁹ | 4.53×10²⁰ | 48.22 | 0.110 | 2.573 |
| 900 | 3.10×10¹⁹ | 8.23×10²⁰ | 32.15 | 1.75×10⁶ | 2.620 |

### The Hall effect

With one kind of carrier alone, a Hall measurement gives n/r in place of the carriers' density n. With one time between collisions, the factor r is 1 for a single parabolic band, and departs from it where bands are warped or where light and heavy carriers conduct together. The sums were taken on a mesh of 125×125×9. For each carrier, S is the sum of v²(−∂f/∂E) along an axis, in 1/mₑ, and A is that of the slopes times the band's curvature in the plane of two axes, in 1/mₑ². For a field along axis 3, r₃ = A₁₂/(S₁S₂), and likewise for the others. None is given where the carriers would have to move along an axis with a mass over 3, since they would hop. A time that changes with energy would raise r. The fit and these sums took 28 s on 16 CPUs (AMD EPYC).

For electrons, axes 1, 2 and 3 lie along [−1 0 0], [0 −1 0] and [0 0 1].

| T (K) | Per cm³ | S₁ | S₂ | S₃ | A₂₃ | A₁₃ | A₁₂ | r₃ |
| --- | --- | --- | --- | --- | --- | --- | --- | --- |
| 300 | 10¹⁷ | 2.053 | 1.563 | 4.074×10⁻⁶ | 9.196×10⁻⁶ | 1.176×10⁻⁵ | 3.209 | 1.00 |
| 300 | 10¹⁹ | 2.039 | 1.548 | 1.313×10⁻⁶ | 3.148×10⁻⁶ | 4.076×10⁻⁶ | 3.157 | 1.00 |
| 300 | 10²⁰ | 1.915 | 1.475 | 2.131×10⁻⁹ | −1.874×10⁻⁸ | 2.042×10⁻⁹ | 2.823 | 1.00 |
| 600 | 10¹⁷ | 2.011 | 1.527 | 1.145×10⁻⁶ | 2.653×10⁻⁶ | 3.420×10⁻⁶ | 3.073 | 1.00 |
| 600 | 10¹⁹ | 2.001 | 1.519 | 6.183×10⁻⁷ | 1.461×10⁻⁶ | 1.898×10⁻⁶ | 3.040 | 1.00 |
| 600 | 10²⁰ | 1.902 | 1.477 | 1.122×10⁻⁸ | −4.402×10⁻⁸ | 2.807×10⁻⁸ | 2.808 | 1.00 |
| 900 | 10¹⁷ | 1.975 | 1.507 | 5.314×10⁻⁷ | 1.225×10⁻⁶ | 1.606×10⁻⁶ | 2.981 | 1.00 |
| 900 | 10¹⁹ | 1.967 | 1.502 | 3.494×10⁻⁷ | 8.034×10⁻⁷ | 1.069×10⁻⁶ | 2.957 | 1.00 |
| 900 | 10²⁰ | 1.876 | 1.471 | 2.931×10⁻⁸ | −3.835×10⁻⁸ | 6.843×10⁻⁸ | 2.766 | 1.00 |

### Limits

A mass's error bar is its largest change when a tenth of the k-points is left out of the fit. That covers the sampling alone, and not the functional or the model. Along [0 0 1] the electrons' mass is over 3, so their motion that way would be by hopping, and band transport's values along it aren't to be believed. Two of the holes' bands meet within 0.1 eV of the edge. The series rounds such a crossing, which can move the mass by more than its error bar. Spin–orbit coupling is left out of S2, though heavy elements make up much of a band edge in the run that relaxed the cell, so that side's mass is uncertain. No Boltzmann mobility is given for holes. The holes' conductivity mass is over 3 electron masses, so they would go only about an atomic spacing between collisions, and band transport doesn't describe them. No Boltzmann mobility is given for electrons. It would need the static permittivity and the elastic constants of this cell from DFT. Whether the crystal can be doped is a question for its defects.
